# Simulated properties of K2NaCa6Ta6Tl2CuO24, polymorph S2

The nominal charges in K2NaCa6Ta6Tl2CuO24 are K +1, Na +1, Ca +2, Ta +5, Tl +1, Cu +1 and O -2. A structure search gave the polymorphs and their orderings their names. “The learned potential” is the interatomic potential of that search. Our DFT code, like VASP, is a plane-wave DFT code. These logs supplement a report on the compound, whose other calculations supply the inputs that aren't derived here.

S2, an ordered state, as relaxed in r²SCAN+rVV10 with no U, in fractional coordinates:
Cm; a 11.009, b 16.240, c 8.139, α 90.0, β 114.0, γ 90.0
K 2a 0.057 0.000 0.911
K 2a 0.503 0.000 0.131
Na 2a 0.282 0.000 0.353
Ca 4b 0.263 0.176 0.762
Ca 4b 0.594 0.180 0.431
Ca 4b 0.428 0.677 0.097
Ta 4b 0.263 0.815 0.260
Ta 4b 0.432 0.689 0.599
Ta 4b 0.595 0.814 0.933
Tl 2a 0.609 0.000 0.752
Tl 2a 0.982 0.000 0.400
Cu 2a 0.780 0.000 0.536
O 4b 0.564 0.606 0.655
O 4b 0.436 0.720 0.834
O 4b 0.422 0.720 0.360
O 4b 0.788 0.109 0.535
O 4b 0.272 0.779 0.499
O 4b 0.254 0.779 0.025
O 4b 0.458 0.892 0.869
O 4b 0.401 0.108 0.318
O 4b 0.128 0.106 0.202
O 4b 0.603 0.779 0.167
O 4b 0.586 0.777 0.693
O 4b 0.731 0.108 0.985
K has 4 O at 2.65–2.84 Å; Na has 4 O at 2.27–2.38 Å; Ca has 6 O at 2.26–2.43 Å; Ta has 6 O at 1.87–2.22 Å; Tl has 2 or 4 O at 2.53–2.83 Å; Cu has 2 O at 1.78 Å.
By those neighbours, no two K share an anion; no two Na share an anion; the Ca polyhedra share edges with one another and form chains; the Ta polyhedra share edges with one another and form chains; no two Tl share an anion; no two Cu share an anion. All the bonds between cations and anions together form a three-dimensional network.

A calculation below may use another cell or other axes, or relax the structure again.

## Charges and bonding of K2NaCa6Ta6Tl2CuO24 in polymorph S2

It is one ordered structure, in space group Cm.

Bader's analysis divides space at the surfaces across which the electron density has no gradient, so that each nucleus has a basin. The basins were found in the density of all electrons, rebuilt from the projector-augmented waves, with the weights of Yu and Trinkle in critic2. The smooth valence density was then added up in them, since a grid can't resolve the cusps at the nuclei.

The cell has 42 atoms, and these vectors in Å, which fix the axes x, y and z and all fractional coordinates: a₁ = (-3.3272, 0.0000, 7.4275); a₂ = (5.5047, -8.1198, 0.0080); a₃ = (5.5047, 8.1198, 0.0080). The density is that of r²SCAN+rVV10 in VASP at 600 eV, on a 3×2×2 mesh of k-points, and is tabulated on a grid of 144×180×180 points.

```
       N       E                     dE             d eps       ncg     rms          rms(c)
DAV:   1    -0.771551318843E+03   -0.77155E+03   -0.22962E+01  3512   0.338E+01    0.835E+01
DAV:   2    -0.769926031704E+03    0.16253E+01   -0.17618E+01  3456   0.356E+01    0.567E+01
DAV:   3    -0.770819949253E+03   -0.89392E+00   -0.11917E+01  3304   0.198E+01    0.323E+01
DAV:   4    -0.769438299299E+03    0.13816E+01   -0.51214E+00  3328   0.263E+01    0.573E+00
DAV:   5    -0.769603160506E+03   -0.16486E+00   -0.17158E+00  4224   0.366E+00    0.879E+00
DAV:   6    -0.769586239586E+03    0.16921E-01   -0.10466E-01  4080   0.138E+00    0.549E+00
DAV:   7    -0.769580965917E+03    0.52737E-02   -0.37852E-02  4400   0.103E+00    0.148E+00
DAV:   8    -0.769577640938E+03    0.33250E-02   -0.90022E-03  3472   0.659E-01    0.129E+00
DAV:   9    -0.769577604659E+03    0.36279E-04   -0.66130E-03  4128   0.266E-01    0.277E-01
DAV:  10    -0.769577661674E+03   -0.57015E-04   -0.43860E-04  3536   0.112E-01    0.350E-01
DAV:  11    -0.769577656403E+03    0.52716E-05   -0.20829E-04  2896   0.781E-02    0.225E-01
DAV:  12    -0.769577662272E+03   -0.58692E-05   -0.75597E-05  2824   0.343E-02
   1 F= -.76957766E+03 E0= -.76957766E+03  d E =-.831497E-18
```

This is critic2's table, with the atoms in order of atomic number. Volumes are in bohr³, each of 0.14818 Å³. The last column has the valence electrons in each basin, and the columns cp, ncp and mult, which label the sites, aren't used. Nor are Pop and Lap, the sums of the whole density and its Laplacian, which the cusps spoil.

```
* Integrated atomic properties
# Integrable properties 1 to 4
# Id   cp   ncp   Name  Z   mult     Volume            Pop             Lap          electrons
  1    1    1      O    8   --   1.23233242E+02  9.26632165E+00 -1.24785411E+00  7.27123210E+00
  2    2    2      O    8   --   9.79628453E+01  9.40247455E+00 -7.12141654E+00  7.34103155E+00
  3    3    3      O    8   --   9.44061040E+01  9.34160498E+00 -1.70400306E+00  7.34209261E+00
  4    4    4      O    8   --   1.07922896E+02  9.25963194E+00 -3.21582074E+00  7.24956044E+00
  5    5    1      O    8   --   1.23233242E+02  9.26632165E+00 -1.24785411E+00  7.27123210E+00
  6    6    5      O    8   --   9.95727070E+01  9.36038276E+00  2.17394347E-01  7.34855291E+00
  7    7    6      O    8   --   9.88713389E+01  9.33913662E+00 -7.01507088E-01  7.34346247E+00
  8    8    7      O    8   --   1.34205514E+02  9.34881870E+00 -8.41510011E-01  7.26666004E+00
  9    9    8      O    8   --   1.29036510E+02  9.30051195E+00 -3.88568745E+00  7.29713906E+00
  10   10   5      O    8   --   9.95727070E+01  9.36038276E+00  2.17394347E-01  7.34855291E+00
  11   11   6      O    8   --   9.88713389E+01  9.33913662E+00 -7.01507088E-01  7.34346247E+00
  12   12   9      O    8   --   1.22432897E+02  9.36234349E+00 -1.19165637E+00  7.30004881E+00
  13   13   8      O    8   --   1.29036510E+02  9.30051195E+00 -3.88568745E+00  7.29713906E+00
  14   14   10     O    8   --   9.77843759E+01  9.35429755E+00 -9.69975662E-01  7.34191422E+00
  15   15   11     O    8   --   9.29528470E+01  9.33921107E+00 -1.96552594E+00  7.33918993E+00
  16   16   4      O    8   --   1.07922896E+02  9.25963194E+00 -3.21582073E+00  7.24956044E+00
  17   17   12     O    8   --   1.30365038E+02  9.26489495E+00 -5.92833056E-01  7.24622272E+00
  18   18   10     O    8   --   9.77843759E+01  9.35429755E+00 -9.69975662E-01  7.34191422E+00
  19   19   11     O    8   --   9.29528470E+01  9.33921107E+00 -1.96552594E+00  7.33918993E+00
  20   20   7      O    8   --   1.34205514E+02  9.34881870E+00 -8.41510011E-01  7.26666004E+00
  21   21   12     O    8   --   1.30365038E+02  9.26489495E+00 -5.92833052E-01  7.24622272E+00
  22   22   2      O    8   --   9.79628453E+01  9.40247455E+00 -7.12141654E+00  7.34103155E+00
  23   23   3      O    8   --   9.44061040E+01  9.34160498E+00 -1.70400306E+00  7.34209261E+00
  24   24   9      O    8   --   1.22432897E+02  9.36234349E+00 -1.19165637E+00  7.30004881E+00
  25   25   13     Na   11  --   7.02859486E+01  1.02450259E+01  3.24264275E+00  6.12621516E+00
  26   26   14     K    19  --   1.58070331E+02  1.88376912E+01  2.03641651E+00  8.13742448E+00
  27   27   15     K    19  --   1.53595482E+02  1.80111214E+01  3.79140018E-01  8.14227181E+00
  28   28   16     Ca   20  --   8.50805377E+01  1.81618088E+01  5.34899973E-01  8.40341209E+00
  29   29   16     Ca   20  --   8.50805377E+01  1.81618088E+01  5.34899973E-01  8.40341209E+00
  30   30   17     Ca   20  --   7.96603775E+01  1.84075975E+01  2.55928585E-01  8.41188063E+00
  31   31   17     Ca   20  --   7.96603775E+01  1.84075975E+01  2.55928587E-01  8.41188063E+00
  32   32   18     Ca   20  --   8.16102182E+01  1.84983024E+01  3.40791894E+00  8.40704665E+00
  33   33   18     Ca   20  --   8.16102182E+01  1.84983024E+01  3.40791894E+00  8.40704665E+00
  34   34   19     Cu   29  --   1.24787043E+02  2.81008236E+01  8.44020617E+00  1.04231697E+01
  35   35   20     Ta   73  --   6.58460535E+01  6.75053655E+01  3.20595162E+00  1.01340006E+01
  36   36   21     Ta   73  --   6.36455466E+01  6.81769385E+01  6.45925990E+00  1.00930063E+01
  37   37   22     Ta   73  --   6.49095384E+01  6.76164815E+01  2.66952907E+00  1.01355840E+01
  38   38   20     Ta   73  --   6.58460535E+01  6.75053655E+01  3.20595162E+00  1.01340006E+01
  39   39   21     Ta   73  --   6.36455466E+01  6.81769385E+01  6.45925990E+00  1.00930063E+01
  40   40   22     Ta   73  --   6.49095384E+01  6.76164815E+01  2.66952907E+00  1.01355840E+01
  41   41   23     Tl   81  --   2.13746677E+02  7.71394568E+01 -4.12222518E-01  1.43076167E+01
  42   42   24     Tl   81  --   2.24158558E+02  7.91644469E+01 -3.12367757E-01  1.43192288E+01
------------------------------------------------------------------------------------------------
  Sum                            4.48364121E+03  9.72110815E+02  7.04403202E-12  3.48000001E+02
```

critic2 took 22.8 s, reading the grids included, with 16 threads (Intel(R) Xeon(R) Processor @ 2.80GHz).

The basins hold 348.000 of the cell's 348 valence electrons, and fill 664.41 of its 664.41 Å³. An atom's charge is the valence count that the calculation gives it, less the electrons N in its basin. Its radius is that of a sphere of the basin's volume.

| Site | Atoms | Fractional position | Valence | N | Charge (e) | Volume (Å³) | Radius (Å) |
| --- | --- | --- | --- | --- | --- | --- | --- |
| K1 | 1 | 0.089 0.943 0.943 | 9 | 8.137 | +0.863 | 23.42 | 1.77 |
| K2 | 1 | 0.869 0.497 0.497 | 9 | 8.142 | +0.858 | 22.76 | 1.76 |
| Na | 1 | 0.647 0.718 0.718 | 7 | 6.126 | +0.874 | 10.42 | 1.35 |
| Ca1 | 2 | 0.238 0.561 0.913 | 10 | 8.403 | +1.597 | 12.61 | 1.44 |
| Ca2 | 2 | 0.569 0.226 0.587 | 10 | 8.412 | +1.588 | 11.80 | 1.41 |
| Ca3 | 2 | 0.903 0.896 0.249 | 10 | 8.407 | +1.593 | 12.09 | 1.42 |
| Ta1 | 2 | 0.740 0.922 0.552 | 13 | 10.134 | +2.866 | 9.76 | 1.33 |
| Ta2 | 2 | 0.401 0.879 0.257 | 13 | 10.093 | +2.907 | 9.43 | 1.31 |
| Ta3 | 2 | 0.067 0.591 0.219 | 13 | 10.136 | +2.864 | 9.62 | 1.32 |
| Tl1 | 1 | 0.248 0.391 0.391 | 15 | 14.308 | +0.692 | 31.67 | 1.96 |
| Tl2 | 1 | 0.600 0.018 0.018 | 15 | 14.319 | +0.681 | 33.22 | 1.99 |
| Cu | 1 | 0.464 0.220 0.220 | 11 | 10.423 | +0.577 | 18.49 | 1.64 |
| O1 | 2 | 0.345 0.830 0.043 | 6 | 7.271 | -1.271 | 18.26 | 1.63 |
| O2 | 2 | 0.166 0.845 0.284 | 6 | 7.341 | -1.341 | 14.52 | 1.51 |
| O3 | 2 | 0.640 0.858 0.298 | 6 | 7.342 | -1.342 | 13.99 | 1.49 |
| O4 | 2 | 0.465 0.103 0.322 | 6 | 7.250 | -1.250 | 15.99 | 1.56 |
| O5 | 2 | 0.501 0.949 0.507 | 6 | 7.349 | -1.349 | 14.76 | 1.52 |
| O6 | 2 | 0.975 0.966 0.525 | 6 | 7.343 | -1.343 | 14.65 | 1.52 |
| O7 | 2 | 0.131 0.650 0.434 | 6 | 7.267 | -1.267 | 19.89 | 1.68 |
| O8 | 2 | 0.682 0.492 0.707 | 6 | 7.297 | -1.297 | 19.12 | 1.66 |
| O9 | 2 | 0.798 0.767 0.978 | 6 | 7.300 | -1.300 | 18.14 | 1.63 |
| O10 | 2 | 0.833 0.618 0.176 | 6 | 7.342 | -1.342 | 14.49 | 1.51 |
| O11 | 2 | 0.307 0.638 0.191 | 6 | 7.339 | -1.339 | 13.77 | 1.49 |
| O12 | 2 | 0.015 0.161 0.377 | 6 | 7.246 | -1.246 | 19.32 | 1.66 |

For an error bar the charges were found again in r²SCAN with lighter settings: 500 eV, a 2×1×1 mesh, a grid of 120×144×144 points and no rVV10.

```
* Integrated atomic properties
# Integrable properties 1 to 4
# Id   cp   ncp   Name  Z   mult     Volume            Pop             Lap          electrons
  1    1    1      O    8   --   1.23105298E+02  9.25392692E+00 -6.71535153E+00  7.27157699E+00
  2    2    2      O    8   --   9.79436822E+01  9.37698166E+00  6.81932785E+00  7.33993904E+00
  3    3    3      O    8   --   9.44879062E+01  9.34248362E+00  6.16345766E+00  7.34098311E+00
  4    4    4      O    8   --   1.07526175E+02  9.24345837E+00 -9.06887285E+00  7.24556447E+00
  5    5    1      O    8   --   1.23105298E+02  9.25392692E+00 -6.71535153E+00  7.27157699E+00
  6    6    5      O    8   --   9.96338014E+01  9.36870556E+00  5.53072737E+00  7.34881716E+00
  7    7    6      O    8   --   9.89054130E+01  9.34904105E+00  4.15720430E+00  7.34273077E+00
  8    8    7      O    8   --   1.33898162E+02  9.24915290E+00  1.28572370E-01  7.26418689E+00
  9    9    8      O    8   --   1.28608324E+02  9.39427544E+00 -4.33251385E+00  7.29465659E+00
  10   10   5      O    8   --   9.96338014E+01  9.36870556E+00  5.53072737E+00  7.34881716E+00
  11   11   6      O    8   --   9.89054130E+01  9.34904105E+00  4.15720430E+00  7.34273077E+00
  12   12   9      O    8   --   1.22057250E+02  9.28639200E+00 -1.42127606E+00  7.29708131E+00
  13   13   8      O    8   --   1.28608324E+02  9.39427544E+00 -4.33251385E+00  7.29465659E+00
  14   14   10     O    8   --   9.78304119E+01  9.35705439E+00  5.32473200E+00  7.34132319E+00
  15   15   11     O    8   --   9.30151262E+01  9.34206689E+00  5.08239908E+00  7.33828867E+00
  16   16   4      O    8   --   1.07526175E+02  9.24345837E+00 -9.06887285E+00  7.24556447E+00
  17   17   12     O    8   --   1.30246573E+02  9.27967888E+00 -5.35235049E+00  7.24597591E+00
  18   18   10     O    8   --   9.78304119E+01  9.35705439E+00  5.32473200E+00  7.34132319E+00
  19   19   11     O    8   --   9.30151262E+01  9.34206689E+00  5.08239908E+00  7.33828867E+00
  20   20   7      O    8   --   1.33898162E+02  9.24915290E+00  1.28572370E-01  7.26418689E+00
  21   21   12     O    8   --   1.30246573E+02  9.27967888E+00 -5.35235049E+00  7.24597591E+00
  22   22   2      O    8   --   9.79436822E+01  9.37698166E+00  6.81932785E+00  7.33993904E+00
  23   23   3      O    8   --   9.44879062E+01  9.34248362E+00  6.16345766E+00  7.34098311E+00
  24   24   9      O    8   --   1.22057250E+02  9.28639200E+00 -1.42127606E+00  7.29708131E+00
  25   25   13     Na   11  --   7.05933178E+01  1.00305195E+01  3.51212158E+00  6.12696082E+00
  26   26   14     K    19  --   1.58513037E+02  1.87161320E+01 -2.75287950E+00  8.13668052E+00
  27   27   15     K    19  --   1.54009662E+02  1.76428451E+01  1.68713328E+00  8.14169175E+00
  28   28   16     Ca   20  --   8.51005561E+01  1.79547697E+01 -2.31749534E+00  8.40375032E+00
  29   29   16     Ca   20  --   8.51005561E+01  1.79547697E+01 -2.31749534E+00  8.40375032E+00
  30   30   17     Ca   20  --   7.97421960E+01  1.78622756E+01 -2.30224769E+00  8.41178263E+00
  31   31   17     Ca   20  --   7.97421960E+01  1.78622756E+01 -2.30224769E+00  8.41178263E+00
  32   32   18     Ca   20  --   8.16848144E+01  1.81646608E+01 -5.27813995E+00  8.40762977E+00
  33   33   18     Ca   20  --   8.16848144E+01  1.81646608E+01 -5.27813995E+00  8.40762977E+00
  34   34   19     Cu   29  --   1.24659045E+02  2.84807014E+01  1.48883128E+01  1.04277031E+01
  35   35   20     Ta   73  --   6.59754564E+01  6.76039118E+01 -3.51238748E+00  1.01398363E+01
  36   36   21     Ta   73  --   6.37781245E+01  6.88435269E+01  1.75532959E+00  1.00977609E+01
  37   37   22     Ta   73  --   6.50417534E+01  6.83780660E+01 -2.44935763E+00  1.01405689E+01
  38   38   20     Ta   73  --   6.59754564E+01  6.76039118E+01 -3.51238748E+00  1.01398363E+01
  39   39   21     Ta   73  --   6.37781245E+01  6.88435269E+01  1.75532959E+00  1.00977609E+01
  40   40   22     Ta   73  --   6.50417534E+01  6.83780660E+01 -2.44935763E+00  1.01405689E+01
  41   41   23     Tl   81  --   2.13877944E+02  7.69042671E+01 -2.44242530E+00  1.43047028E+01
  42   42   24     Tl   81  --   2.24371370E+02  7.60883796E+01  1.06026197E+00  1.43168777E+01
  43    --   --    ??   --  --   2.49496730E-01  2.91591552E-04 -2.62780822E-01  2.94017744E-04
  44    --   --    ??   --  --   2.05293230E-01  1.80121093E-04 -1.13258730E-01  1.81776601E-04
------------------------------------------------------------------------------------------------
  Sum                            4.48364121E+03  9.69164173E+02  1.24122934E-13  3.47999998E+02
```

critic2 took 10.6 s, reading the grids included, with 16 threads (AMD EPYC).

Then they were found with those settings in the hybrid HSE06.

```
       N       E                     dE             d eps       ncg     rms          rms(c)
DAV:   1    -0.441908387774E+03   -0.44191E+03   -0.91482E+00  1232   0.132E+01    0.236E+02
DAV:   2    -0.441993817651E+03   -0.85430E-01   -0.10369E+00  1368   0.663E+00    0.238E+02
DAV:   3    -0.441992005268E+03    0.18124E-02   -0.21368E-01  1584   0.186E+00    0.228E+02
DAV:   4    -0.441990358936E+03    0.16463E-02   -0.36842E-02  1296   0.898E-01    0.188E+02
DAV:   5    -0.441992116154E+03   -0.17572E-02   -0.14964E-02  1256   0.411E-01    0.156E+02
DAV:   6    -0.441994080218E+03   -0.19641E-02   -0.36581E-03   720   0.277E-01    0.121E+02
DAV:   7    -0.441995628824E+03   -0.15486E-02   -0.32181E-03   704   0.256E-01    0.969E+01
DAV:   8    -0.441996852958E+03   -0.12241E-02   -0.26636E-03   712   0.264E-01    0.782E+01
DAV:   9    -0.441997755015E+03   -0.90206E-03   -0.17349E-03   592   0.235E-01    0.622E+01
DAV:  10    -0.441998329169E+03   -0.57415E-03   -0.92965E-04   496   0.229E-01    0.478E+01
DAV:  11    -0.441998821324E+03   -0.49216E-03   -0.19570E-03   520   0.218E-01    0.404E+01
DAV:  12    -0.441999163536E+03   -0.34221E-03   -0.77067E-04   488   0.206E-01    0.314E+01
DAV:  13    -0.441999392873E+03   -0.22934E-03   -0.70362E-04   472   0.197E-01    0.248E+01
DAV:  14    -0.441999565007E+03   -0.17213E-03   -0.64063E-04   464   0.191E-01
   1 F= -.44199957E+03 E0= -.44199957E+03  d E =-.184835E-32
```

```
* Integrated atomic properties
# Integrable properties 1 to 4
# Id   cp   ncp   Name  Z   mult     Volume            Pop             Lap          electrons
  1    1    1      O    8   --   1.23481649E+02  9.27351341E+00 -6.70579313E+00  7.29184445E+00
  2    2    2      O    8   --   9.80281266E+01  9.39435693E+00  6.60635183E+00  7.35791890E+00
  3    3    3      O    8   --   9.46107387E+01  9.36109902E+00  6.07790572E+00  7.35926320E+00
  4    4    4      O    8   --   1.08181454E+02  9.26014789E+00 -8.99706820E+00  7.26314621E+00
  5    5    1      O    8   --   1.23481762E+02  9.27351163E+00 -6.70578247E+00  7.29184405E+00
  6    6    5      O    8   --   9.96670661E+01  9.38659389E+00  5.39968497E+00  7.36617113E+00
  7    7    6      O    8   --   9.89203273E+01  9.36634028E+00  4.10229050E+00  7.36012061E+00
  8    8    7      O    8   --   1.34339645E+02  9.26765057E+00  2.55121455E-01  7.28438766E+00
  9    9    8      O    8   --   1.28748975E+02  9.40945037E+00 -4.43641854E+00  7.31182665E+00
  10   10   5      O    8   --   9.96670116E+01  9.38659290E+00  5.39969787E+00  7.36616932E+00
  11   11   6      O    8   --   9.89203441E+01  9.36634181E+00  4.10228275E+00  7.36012076E+00
  12   12   9      O    8   --   1.22238502E+02  9.30382479E+00 -1.16357661E+00  7.31551644E+00
  13   13   8      O    8   --   1.28748925E+02  9.40945147E+00 -4.43635591E+00  7.31182878E+00
  14   14   10     O    8   --   9.79009885E+01  9.37466763E+00  5.05281588E+00  7.35905704E+00
  15   15   11     O    8   --   9.31170422E+01  9.36053218E+00  4.99488329E+00  7.35614595E+00
  16   16   4      O    8   --   1.08181391E+02  9.26014692E+00 -8.99728231E+00  7.26314505E+00
  17   17   12     O    8   --   1.30874499E+02  9.30125687E+00 -5.44040295E+00  7.26739572E+00
  18   18   10     O    8   --   9.79009933E+01  9.37466768E+00  5.05277638E+00  7.35905667E+00
  19   19   11     O    8   --   9.31170405E+01  9.36053180E+00  4.99496404E+00  7.35614726E+00
  20   20   7      O    8   --   1.34339514E+02  9.26764973E+00  2.55109205E-01  7.28438819E+00
  21   21   12     O    8   --   1.30874488E+02  9.30125817E+00 -5.44021326E+00  7.26739518E+00
  22   22   2      O    8   --   9.80281188E+01  9.39435393E+00  6.60642271E+00  7.35791571E+00
  23   23   3      O    8   --   9.46107733E+01  9.36109725E+00  6.07788527E+00  7.35926136E+00
  24   24   9      O    8   --   1.22238496E+02  9.30382592E+00 -1.16349884E+00  7.31551814E+00
  25   25   13     Na   11  --   7.11657119E+01  1.00321889E+01  3.45130336E+00  6.12835224E+00
  26   26   14     K    19  --   1.59699401E+02  1.87122157E+01 -3.07484372E+00  8.13343194E+00
  27   27   15     K    19  --   1.54880939E+02  1.76383947E+01  1.48988563E+00  8.13810097E+00
  28   28   16     Ca   20  --   8.47467132E+01  1.79383423E+01 -2.37311037E+00  8.38745854E+00
  29   29   16     Ca   20  --   8.47467292E+01  1.79383393E+01 -2.37309017E+00  8.38745724E+00
  30   30   17     Ca   20  --   7.94262820E+01  1.78456224E+01 -2.32524551E+00  8.39513812E+00
  31   31   17     Ca   20  --   7.94262448E+01  1.78456205E+01 -2.32511114E+00  8.39513671E+00
  32   32   18     Ca   20  --   8.13510011E+01  1.81483274E+01 -5.17988931E+00  8.39128596E+00
  33   33   18     Ca   20  --   8.13510009E+01  1.81483290E+01 -5.17994539E+00  8.39128576E+00
  34   34   19     Cu   29  --   1.22699261E+02  2.84894562E+01  1.48148391E+01  1.04358139E+01
  35   35   20     Ta   73  --   6.56058555E+01  6.75606685E+01 -3.32787413E+00  1.00935298E+01
  36   36   21     Ta   73  --   6.34123248E+01  6.87980441E+01  2.42742241E+00  1.00499730E+01
  37   37   22     Ta   73  --   6.47032859E+01  6.83351837E+01 -2.09492483E+00  1.00954657E+01
  38   38   20     Ta   73  --   6.56058831E+01  6.75606664E+01 -3.32794073E+00  1.00935313E+01
  39   39   21     Ta   73  --   6.34123550E+01  6.87980410E+01  2.42738745E+00  1.00499753E+01
  40   40   22     Ta   73  --   6.47033115E+01  6.83351778E+01 -2.09492454E+00  1.00954651E+01
  41   41   23     Tl   81  --   2.12870945E+02  7.68707683E+01 -2.51612291E+00  1.42727201E+01
  42   42   24     Tl   81  --   2.23156137E+02  7.60498165E+01  4.83124514E-01  1.42798502E+01
  43    --   --    ??   --  --   2.48069885E-01  2.64730772E-04 -2.76329436E-01  2.67681986E-04
  44    --   --    ??   --  --   2.11890217E-01  1.72192594E-04 -1.16409911E-01  1.74133852E-04
------------------------------------------------------------------------------------------------
  Sum                            4.48364121E+03  9.69164503E+02  7.49664220E-13  3.47999998E+02
```

The error bar is the root of the sum of the squares of the two changes in each element's mean. It covers the settings and the choice between these two functionals, and not the choice of how to divide space.

| Element | First run (e) | Lighter settings (e) | HSE06 (e) | ± |
| --- | --- | --- | --- | --- |
| K | +0.860 | +0.861 | +0.864 | 0.004 |
| Na | +0.874 | +0.873 | +0.872 | 0.002 |
| Ca | +1.593 | +1.592 | +1.609 | 0.016 |
| Ta | +2.879 | +2.874 | +2.920 | 0.047 |
| Tl | +0.687 | +0.689 | +0.724 | 0.035 |
| Cu | +0.577 | +0.572 | +0.564 | 0.009 |
| O | -1.307 | -1.306 | -1.324 | 0.019 |

Hirshfeld's rule divides space otherwise. It shares the density at each point among the atoms in proportion to their free, neutral densities, and usually gives smaller charges. Here it was applied to the smooth valence density of the first run.

```
* Integrated atomic properties
# Integrable properties 1 to 4
# Id   cp   ncp   Name  Z   mult     Volume            Pop             Lap          electrons
  1    1    1      O    8   --   6.42624205E+01  8.38368984E+00 -2.28512014E+00  6.38099349E+00
  2    2    2      O    8   --   5.40815388E+01  8.38919335E+00 -2.69776748E+00  6.32173321E+00
  3    3    3      O    8   --   5.34621312E+01  8.33194579E+00 -2.69176753E+00  6.32656720E+00
  4    4    4      O    8   --   5.84117492E+01  8.35455303E+00 -2.15862519E+00  6.33634936E+00
  5    5    1      O    8   --   6.42624205E+01  8.38368984E+00 -2.28512014E+00  6.38099349E+00
  6    6    5      O    8   --   5.40356543E+01  8.34324281E+00 -2.71305418E+00  6.32575105E+00
  7    7    6      O    8   --   5.38714824E+01  8.32154969E+00 -2.70927378E+00  6.31980338E+00
  8    8    7      O    8   --   6.71578290E+01  8.47690190E+00 -2.23091873E+00  6.38705667E+00
  9    9    8      O    8   --   6.67750476E+01  8.40001449E+00 -2.25884203E+00  6.38965877E+00
  10   10   5      O    8   --   5.40356543E+01  8.34324281E+00 -2.71305418E+00  6.32575105E+00
  11   11   6      O    8   --   5.38714824E+01  8.32154969E+00 -2.70927378E+00  6.31980338E+00
  12   12   9      O    8   --   6.56515675E+01  8.46005557E+00 -2.28380442E+00  6.39087536E+00
  13   13   8      O    8   --   6.67750476E+01  8.40001449E+00 -2.25884203E+00  6.38965877E+00
  14   14   10     O    8   --   5.39409184E+01  8.33757460E+00 -2.70603204E+00  6.31910946E+00
  15   15   11     O    8   --   5.28782638E+01  8.32383310E+00 -2.71552615E+00  6.31758848E+00
  16   16   4      O    8   --   5.84117492E+01  8.35455303E+00 -2.15862519E+00  6.33634936E+00
  17   17   12     O    8   --   6.78337306E+01  8.39082075E+00 -2.24682684E+00  6.36384870E+00
  18   18   10     O    8   --   5.39409184E+01  8.33757460E+00 -2.70603204E+00  6.31910946E+00
  19   19   11     O    8   --   5.28782638E+01  8.32383310E+00 -2.71552615E+00  6.31758848E+00
  20   20   7      O    8   --   6.71578290E+01  8.47690190E+00 -2.23091873E+00  6.38705667E+00
  21   21   12     O    8   --   6.78337306E+01  8.39082075E+00 -2.24682684E+00  6.36384870E+00
  22   22   2      O    8   --   5.40815388E+01  8.38919335E+00 -2.69776748E+00  6.32173321E+00
  23   23   3      O    8   --   5.34621312E+01  8.33194579E+00 -2.69176753E+00  6.32656720E+00
  24   24   9      O    8   --   6.56515675E+01  8.46005557E+00 -2.28380442E+00  6.39087536E+00
  25   25   13     Na   11  --   1.39856443E+02  1.08122879E+01  1.28558949E+00  6.68806497E+00
  26   26   14     K    19  --   2.02500536E+02  1.93205281E+01  1.49003442E+00  8.61115037E+00
  27   27   15     K    19  --   2.04709797E+02  1.84996688E+01  1.49586955E+00  8.62223637E+00
  28   28   16     Ca   20  --   1.85902787E+02  1.93875716E+01  3.68637082E+00  9.61368073E+00
  29   29   16     Ca   20  --   1.85902787E+02  1.93875716E+01  3.68637082E+00  9.61368073E+00
  30   30   17     Ca   20  --   1.64742351E+02  1.96838311E+01  3.84161917E+00  9.67065624E+00
  31   31   17     Ca   20  --   1.64742351E+02  1.96838311E+01  3.84161917E+00  9.67065624E+00
  32   32   18     Ca   20  --   1.72083380E+02  1.97640541E+01  3.79266517E+00  9.65583185E+00
  33   33   18     Ca   20  --   1.72083380E+02  1.97640541E+01  3.79266517E+00  9.65583185E+00
  34   34   19     Cu   29  --   1.27825878E+02  2.83981060E+01  1.98722226E-01  1.07298154E+01
  35   35   20     Ta   73  --   1.51723701E+02  6.96600058E+01  5.06527493E+00  1.23323625E+01
  36   36   21     Ta   73  --   1.44856565E+02  7.03709544E+01  5.19142278E+00  1.23288320E+01
  37   37   22     Ta   73  --   1.48045195E+02  6.97881738E+01  5.08739724E+00  1.23493021E+01
  38   38   20     Ta   73  --   1.51723701E+02  6.96600058E+01  5.06527493E+00  1.23323625E+01
  39   39   21     Ta   73  --   1.44856565E+02  7.03709544E+01  5.19142278E+00  1.23288320E+01
  40   40   22     Ta   73  --   1.48045195E+02  6.97881738E+01  5.08739724E+00  1.23493021E+01
  41   41   23     Tl   81  --   2.23232290E+02  7.73829191E+01  8.76827117E-01  1.45615829E+01
  42   42   24     Tl   81  --   2.26083643E+02  7.93613735E+01  7.18574009E-01  1.45271500E+01
------------------------------------------------------------------------------------------------
  Sum                            4.48364121E+03  9.72110815E+02 -9.90256765E-11  3.48000001E+02
```

critic2 took 57.0 s, reading the grids included, with 16 threads (Intel(R) Xeon(R) Processor @ 2.80GHz).

| Element | Valence | Mean N | Hirshfeld charge (e) | Bader charge (e) |
| --- | --- | --- | --- | --- |
| K | 9 | 8.617 | +0.383 | +0.860 |
| Na | 7 | 6.688 | +0.312 | +0.874 |
| Ca | 10 | 9.647 | +0.353 | +1.593 |
| Ta | 13 | 12.337 | +0.663 | +2.879 |
| Tl | 15 | 14.544 | +0.456 | +0.687 |
| Cu | 11 | 10.730 | +0.270 | +0.577 |
| O | 6 | 6.348 | -0.348 | -1.307 |

The nominal charges are oxidation states that were assumed with the composition, and not calculated, so they need not be this structure's. Against them the mean Bader charges are K +0.86 for +1 (86%), Na +0.87 for +1 (87%), Ca +1.59 for +2 (80%), Ta +2.88 for +5 (58%), Tl +0.69 for +1 (69%), Cu +0.58 for +1 (58%) and O -1.31 for -2 (65%).

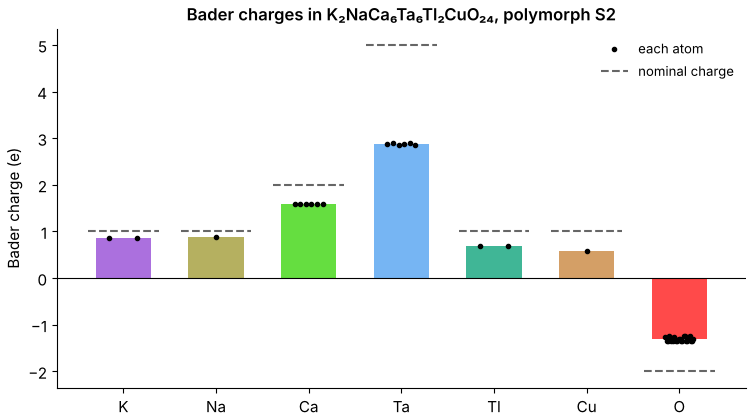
The Bader charge of each atom (dots) and each element's mean (bars), with the assumed nominal charges (dashed).

Neighbours are pairs with no third atom in the sphere that they span, and within 1.2 times either atom's nearest distance, with each distance scaled by the two covalent radii. A contact with under a fifth of the density of the densest one between the same elements is left out, as is one whose line dips twice. Along each pair's straight line the density of all electrons was interpolated, and its least value found. That lies close to the bond critical point of an unbent bond. It is low where closed shells touch, and higher where electrons are shared. Its place divides the distance into two radii.

| Pair | Distance (Å) | In the cell | Least density (e/Å³) | First radius (Å) | Second radius (Å) |
| --- | --- | --- | --- | --- | --- |
| Cu–O4 | 1.780 | 2 | 0.929 | 0.87 | 0.91 |
| Ta3–O7 | 1.870 | 2 | 1.198 | 0.99 | 0.88 |
| Ta3–O12 | 1.874 | 2 | 1.188 | 0.99 | 0.88 |
| Ta1–O8 | 1.875 | 2 | 1.184 | 0.99 | 0.88 |
| Ta1–O9 | 1.879 | 2 | 1.171 | 1.00 | 0.88 |
| Ta2–O1 | 1.889 | 2 | 1.143 | 1.00 | 0.89 |
| Ta2–O4 | 1.941 | 2 | 0.982 | 1.03 | 0.91 |
| Ta3–O10 | 1.957 | 2 | 0.969 | 1.04 | 0.92 |
| Ta2–O2 | 1.960 | 2 | 0.964 | 1.04 | 0.92 |
| Ta1–O6 | 1.962 | 2 | 0.961 | 1.04 | 0.92 |
| Ta2–O3 | 1.967 | 2 | 0.952 | 1.04 | 0.92 |
| Ta1–O5 | 1.992 | 2 | 0.891 | 1.04 | 0.96 |
| Ta3–O11 | 2.005 | 2 | 0.861 | 1.04 | 0.96 |
| Ta2–O11 | 2.104 | 2 | 0.675 | 1.09 | 1.01 |
| Ta2–O5 | 2.177 | 2 | 0.567 | 1.13 | 1.04 |
| Ta3–O6 | 2.207 | 2 | 0.525 | 1.15 | 1.06 |
| Ta1–O10 | 2.218 | 2 | 0.510 | 1.15 | 1.06 |
| Ta3–O2 | 2.221 | 2 | 0.507 | 1.15 | 1.07 |
| Ta1–O3 | 2.225 | 2 | 0.502 | 1.16 | 1.07 |
| Ca1–O7 | 2.256 | 2 | 0.333 | 1.13 | 1.13 |
| Ca2–O4 | 2.267 | 2 | 0.323 | 1.13 | 1.13 |
| Ca3–O12 | 2.269 | 2 | 0.322 | 1.13 | 1.13 |
| Ca2–O8 | 2.270 | 2 | 0.323 | 1.14 | 1.14 |
| Ca3–O3 | 2.281 | 2 | 0.306 | 1.14 | 1.14 |
| Ca2–O11 | 2.282 | 2 | 0.307 | 1.14 | 1.14 |
| Ca2–O10 | 2.286 | 2 | 0.303 | 1.14 | 1.14 |
| Ca3–O2 | 2.288 | 2 | 0.301 | 1.14 | 1.14 |
| Ca1–O5 | 2.297 | 2 | 0.297 | 1.15 | 1.15 |
| Ca1–O6 | 2.300 | 2 | 0.293 | 1.15 | 1.15 |
| Ca1–O1 | 2.306 | 2 | 0.295 | 1.15 | 1.15 |
| Ca3–O9 | 2.313 | 2 | 0.292 | 1.16 | 1.16 |
| Ca2–O3 | 2.374 | 2 | 0.254 | 1.19 | 1.19 |
| Ca2–O5 | 2.417 | 2 | 0.230 | 1.21 | 1.21 |
| Ca1–O11 | 2.425 | 2 | 0.225 | 1.21 | 1.21 |
| Ca3–O6 | 2.426 | 2 | 0.224 | 1.21 | 1.21 |
| Ca1–O2 | 2.429 | 2 | 0.222 | 1.21 | 1.21 |
| Ca3–O10 | 2.435 | 2 | 0.220 | 1.22 | 1.22 |
| Tl1–O12 | 2.531 | 2 | 0.270 | 1.34 | 1.19 |
| Tl2–O1 | 2.565 | 2 | 0.251 | 1.36 | 1.21 |
| Tl2–Cu | 2.860 | 1 | 0.197 | 1.52 | 1.34 |
| Tl1–Cu | 3.055 | 1 | 0.143 | 1.65 | 1.41 |
| Na–O8 | 2.272 | 2 | 0.168 | 1.02 | 1.25 |
| Na–O9 | 2.377 | 2 | 0.132 | 1.07 | 1.31 |
| K2–O7 | 2.650 | 2 | 0.138 | 1.35 | 1.30 |
| K1–O1 | 2.728 | 2 | 0.117 | 1.39 | 1.34 |
| K1–O9 | 2.769 | 2 | 0.108 | 1.41 | 1.36 |
| K2–O8 | 2.838 | 2 | 0.092 | 1.45 | 1.39 |
| K1–Cu | 3.320 | 1 | 0.047 | 1.59 | 1.73 |
| K2–Cu | 3.460 | 1 | 0.039 | 1.66 | 1.80 |
| K2–Tl1 | 3.717 | 1 | 0.029 | 1.71 | 2.01 |
| Ca3–Tl2 | 3.667 | 2 | 0.032 | 1.61 | 2.05 |
| Ca2–Tl1 | 3.882 | 2 | 0.023 | 1.67 | 2.21 |
| K1–Na | 3.441 | 1 | 0.023 | 1.89 | 1.55 |
| K2–Na | 3.576 | 1 | 0.027 | 1.90 | 1.68 |
| Na–Tl2 | 3.474 | 1 | 0.026 | 1.39 | 2.08 |
| Na–Tl1 | 3.734 | 1 | 0.017 | 1.46 | 2.28 |
| K1–K2 | 4.493 | 1 | 0.003 | 2.25 | 2.25 |

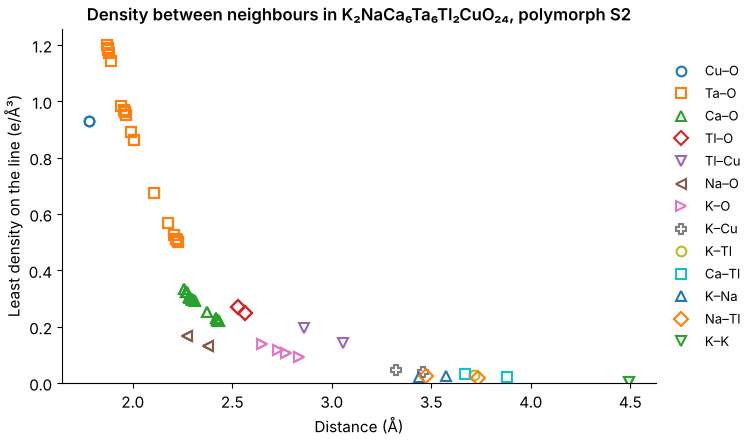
The least electron density on the straight line between each pair of neighbours, against their distance.

This is the density in e/Å³ along the densest contact of each pair of elements, against the share of the way from the first atom to the second.

| Share | Cu–O, 1.78 Å | Ta–O, 1.87 Å | Ca–O, 2.26 Å | Tl–O, 2.53 Å | Tl–Cu, 2.86 Å | Na–O, 2.27 Å | K–O, 2.65 Å | K–Cu, 3.32 Å | K–Tl, 3.72 Å | Ca–Tl, 3.67 Å | K–Na, 3.58 Å | Na–Tl, 3.47 Å | K–K, 4.49 Å |
| --- | --- | --- | --- | --- | --- | --- | --- | --- | --- | --- | --- | --- | --- |
| 0.15 | 42.6 | 119 | 7.92 | 29.9 | 20.7 | 12 | 5 | 3.84 | 3.28 | 3.93 | 3.46 | 2.98 | 2.13 |
| 0.20 | 24.6 | 36 | 5.32 | 13.1 | 8.8 | 5.03 | 3.52 | 2.21 | 1.56 | 1.61 | 1.76 | 0.768 | 0.73 |
| 0.25 | 11.9 | 14.3 | 3.65 | 6.07 | 3.62 | 2.05 | 2.21 | 1.03 | 0.613 | 0.556 | 0.733 | 0.211 | 0.222 |
| 0.30 | 5.43 | 7.44 | 2.14 | 2.75 | 1.56 | 0.854 | 1.2 | 0.439 | 0.228 | 0.185 | 0.285 | 0.0675 | 0.0667 |
| 0.35 | 2.6 | 4.2 | 1.17 | 1.3 | 0.755 | 0.383 | 0.614 | 0.186 | 0.089 | 0.0694 | 0.114 | 0.0319 | 0.0207 |
| 0.40 | 1.44 | 2.47 | 0.647 | 0.675 | 0.415 | 0.21 | 0.315 | 0.086 | 0.0422 | 0.0369 | 0.0522 | 0.0262 | 0.00743 |
| 0.45 | 1.01 | 1.6 | 0.403 | 0.397 | 0.265 | 0.168 | 0.181 | 0.052 | 0.0299 | 0.0328 | 0.0322 | 0.0318 | 0.0037 |
| 0.50 | 0.932 | 1.25 | 0.333 | 0.286 | 0.204 | 0.2 | 0.138 | 0.048 | 0.0324 | 0.0424 | 0.0271 | 0.0479 | 0.00303 |
| 0.55 | 1.07 | 1.22 | 0.379 | 0.276 | 0.201 | 0.292 | 0.158 | 0.0625 | 0.0481 | 0.0684 | 0.027 | 0.0809 | 0.00389 |
| 0.60 | 1.38 | 1.44 | 0.532 | 0.35 | 0.244 | 0.461 | 0.237 | 0.0993 | 0.0866 | 0.123 | 0.0292 | 0.147 | 0.00771 |
| 0.65 | 1.9 | 1.9 | 0.833 | 0.531 | 0.369 | 0.762 | 0.403 | 0.172 | 0.178 | 0.237 | 0.0359 | 0.289 | 0.0208 |
| 0.70 | 2.69 | 2.64 | 1.37 | 0.901 | 0.684 | 1.3 | 0.732 | 0.333 | 0.407 | 0.498 | 0.0628 | 0.615 | 0.0661 |
| 0.75 | 3.81 | 3.75 | 2.28 | 1.61 | 1.55 | 2.19 | 1.38 | 0.764 | 1.04 | 1.17 | 0.177 | 1.48 | 0.22 |
| 0.80 | 5.24 | 5.22 | 3.74 | 2.86 | 4.42 | 3.64 | 2.57 | 2.2 | 3.04 | 3.26 | 0.648 | 4.09 | 0.727 |
| 0.85 | 7.17 | 7.09 | 5.76 | 4.84 | 14.3 | 5.67 | 4.57 | 8.12 | 9.62 | 10 | 2.62 | 11.9 | 2.13 |

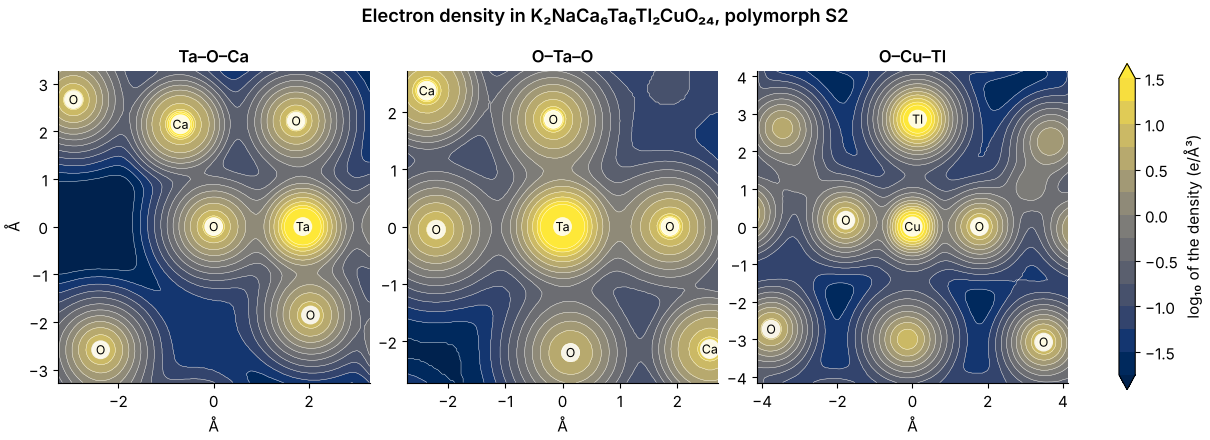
The density of all electrons in planes through Ta–O–Ca, O–Ta–O and O–Cu–Tl, with contours a quarter of a decade apart. Atoms within 0.35 Å of a plane are labelled.

The electron localisation function, ELF, is near 1 where electrons pair, 0.5 in a uniform gas, and near 0 between closed shells. It was found from the smooth valence orbitals on a grid of 50×60×60 points, so it is only qualitative near a nucleus, and means nothing inside the cores. These are its values along the same lines.

| Share | Cu–O | Ta–O | Ca–O | Tl–O | Tl–Cu | Na–O | K–O | K–Cu | K–Tl | Ca–Tl | K–Na | Na–Tl | K–K |
| --- | --- | --- | --- | --- | --- | --- | --- | --- | --- | --- | --- | --- | --- |
| 0.25 | 0.01 | 0.84 | 0.85 | 0.14 | 0.20 | 0.31 | 0.87 | 0.85 | 0.80 | 0.72 | 0.82 | 0.18 | 0.68 |
| 0.30 | 0.04 | 0.81 | 0.83 | 0.21 | 0.33 | 0.29 | 0.85 | 0.74 | 0.53 | 0.31 | 0.61 | 0.03 | 0.37 |
| 0.35 | 0.08 | 0.71 | 0.71 | 0.31 | 0.39 | 0.14 | 0.72 | 0.43 | 0.13 | 0.04 | 0.21 | 0.01 | 0.08 |
| 0.40 | 0.12 | 0.53 | 0.39 | 0.31 | 0.34 | 0.03 | 0.37 | 0.09 | 0.02 | 0.01 | 0.03 | 0.01 | 0.01 |
| 0.45 | 0.17 | 0.33 | 0.12 | 0.20 | 0.24 | 0.03 | 0.09 | 0.02 | 0.01 | 0.02 | 0.01 | 0.04 | 0.00 |
| 0.50 | 0.31 | 0.27 | 0.09 | 0.12 | 0.18 | 0.16 | 0.04 | 0.03 | 0.02 | 0.08 | 0.01 | 0.10 | 0.00 |
| 0.55 | 0.53 | 0.38 | 0.21 | 0.14 | 0.19 | 0.43 | 0.09 | 0.10 | 0.05 | 0.25 | 0.01 | 0.30 | 0.00 |
| 0.60 | 0.74 | 0.60 | 0.51 | 0.32 | 0.22 | 0.69 | 0.36 | 0.20 | 0.17 | 0.41 | 0.01 | 0.37 | 0.01 |
| 0.65 | 0.84 | 0.75 | 0.75 | 0.59 | 0.23 | 0.80 | 0.66 | 0.24 | 0.28 | 0.45 | 0.01 | 0.40 | 0.06 |
| 0.70 | 0.83 | 0.81 | 0.83 | 0.77 | 0.25 | 0.84 | 0.79 | 0.23 | 0.36 | 0.47 | 0.01 | 0.42 | 0.33 |
| 0.75 | 0.79 | 0.80 | 0.85 | 0.83 | 0.24 | 0.84 | 0.84 | 0.25 | 0.35 | 0.41 | 0.10 | 0.34 | 0.67 |

| Pair | Mean ELF where the density is least |
| --- | --- |
| Cu–O | 0.27 |
| Ta–O | 0.27 |
| Ca–O | 0.07 |
| Tl–O | 0.11 |
| Tl–Cu | 0.16 |
| Na–O | 0.03 |
| K–O | 0.04 |
| K–Cu | 0.02 |
| K–Tl | 0.01 |
| Ca–Tl | 0.01 |
| K–Na | 0.01 |
| Na–Tl | 0.01 |
| K–K | 0.00 |

Its maxima above 0.6 that lie over 0.45 Å from every nucleus mark bonding pairs, lone pairs, or the closed outer shell of an anion or a cation. One this close to a heavy atom can lie inside its core. In a void with almost no density the function is unreliable. Those over 0.5 Å beyond the nearest atom's covalent radius aren't listed. This is the highest beside each site.

| Nearest site | ELF | Fractional position | Distance (Å) | Next nearest | Its distance (Å) |
| --- | --- | --- | --- | --- | --- |
| K2 | 0.93 | 0.120 0.683 0.667 | 2.18 | O7 | 2.21 |
| K1 | 0.88 | 0.060 0.867 0.883 | 0.70 | O9 | 2.65 |
| Ca1 | 0.87 | 0.180 0.583 0.883 | 0.63 | O6 | 2.08 |
| Ta3 | 0.87 | 0.020 0.233 0.567 | 0.48 | O12 | 1.72 |
| Ca3 | 0.87 | 0.840 0.917 0.233 | 0.60 | O3 | 1.92 |
| Ca2 | 0.87 | 0.620 0.233 0.550 | 0.61 | O10 | 1.99 |
| Ta1 | 0.87 | 0.780 0.900 0.567 | 0.46 | O8 | 1.66 |
| O7 | 0.87 | 0.140 0.500 0.683 | 0.59 | Ca1 | 2.01 |
| Ta2 | 0.87 | 0.460 0.250 0.900 | 0.51 | O3 | 1.62 |
| O12 | 0.87 | 0.980 0.300 0.117 | 0.66 | Ca3 | 1.94 |
| O8 | 0.86 | 0.660 0.633 0.450 | 0.64 | Ca2 | 1.98 |
| O4 | 0.86 | 0.460 0.383 0.133 | 0.58 | Ca2 | 1.75 |
| O9 | 0.86 | 0.820 0.833 0.017 | 0.58 | Ca3 | 2.02 |
| O1 | 0.86 | 0.320 0.983 0.833 | 0.59 | Ca1 | 2.38 |
| O5 | 0.86 | 0.460 0.550 0.967 | 0.59 | Ca1 | 1.80 |
| O11 | 0.86 | 0.360 0.600 0.183 | 0.63 | Ca2 | 1.71 |
| O2 | 0.86 | 0.120 0.300 0.883 | 0.60 | Ca3 | 1.77 |
| O6 | 0.86 | 0.020 0.500 0.933 | 0.58 | Ca1 | 1.82 |
| O3 | 0.86 | 0.680 0.250 0.833 | 0.64 | Ca3 | 1.78 |
| O10 | 0.86 | 0.780 0.600 0.200 | 0.56 | Ca2 | 1.77 |

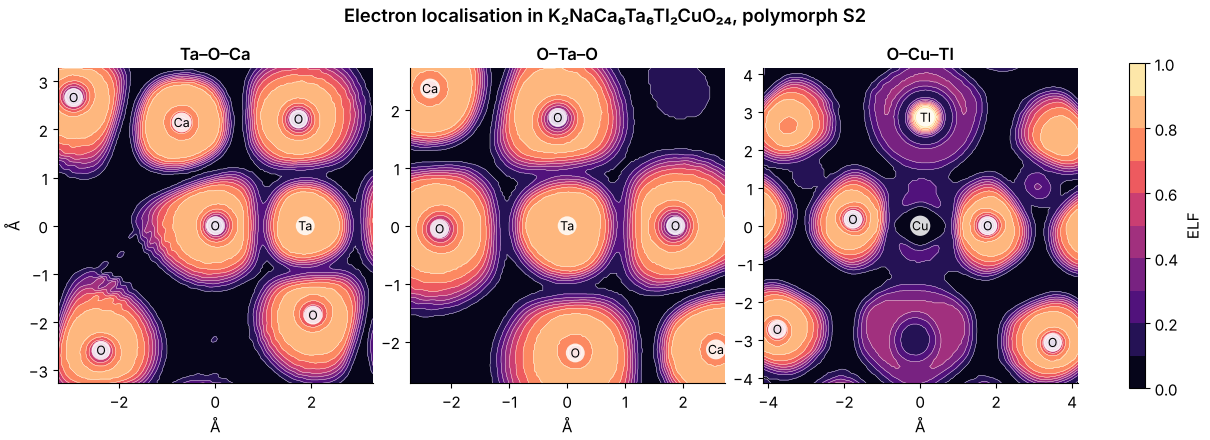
The electron localisation function of the valence electrons in planes through Ta–O–Ca, O–Ta–O and O–Cu–Tl. Atoms within 0.35 Å of a plane are labelled, and values inside their cores mean nothing. Any specks or ragged edges where the density is low are numerical noise.

VASP averages an electron's electrostatic energy in the smooth density over a small sphere round each nucleus. Between atoms of one element, a lower energy tends to bind the core electrons more tightly. It isn't a core level, which also feels exchange and correlation, and the true shape of the atom's own shells inside its sphere. So calculated core levels can split by more or less. These are VASP's values in eV, with the atoms in order of atomic number.

```
 average (electrostatic) potential at core
       1-119.4376       2-119.5009       3-119.4985       4-120.0203       5-119.4376
       6-119.4557       7-119.4489       8-119.1664       9-119.1730      10-119.4557
      11-119.4489      12-119.2319      13-119.1730      14-119.4865      15-119.6243
      16-120.0203      17-119.2331      18-119.4865      19-119.6243      20-119.1664
      21-119.2331      22-119.5009      23-119.4985      24-119.2319      25 -49.1740
      26 -82.1817      27 -81.9404      28 -97.9450      29 -97.9450      30 -97.8597
      31 -97.8597      32 -97.9203      33 -97.9203      34 -60.3373      35 -96.6297
      36 -96.9364      37 -96.5955      38 -96.6297      39 -96.9364      40 -96.5955
      41 -54.2343      42 -54.6135
```

| Site | Energy at the core (eV) | Below the element's mean (eV) | Madelung potential of the Bader charges (V) | Of the nominal charges (V) |
| --- | --- | --- | --- | --- |
| K1 | -82.182 | +0.12 | -8.31 | -11.86 |
| K2 | -81.940 | -0.12 | -8.54 | -12.35 |
| Na | -49.174 | 0.00 | -9.79 | -13.62 |
| Ca1 | -97.945 | +0.04 | -16.66 | -22.04 |
| Ca2 | -97.860 | -0.05 | -16.38 | -21.50 |
| Ca3 | -97.920 | +0.01 | -16.51 | -21.71 |
| Ta1 | -96.630 | -0.09 | -29.76 | -48.55 |
| Ta2 | -96.936 | +0.22 | -30.23 | -48.82 |
| Ta3 | -96.596 | -0.13 | -29.92 | -48.91 |
| Tl1 | -54.234 | -0.19 | -7.66 | -12.07 |
| Tl2 | -54.614 | +0.19 | -7.22 | -11.62 |
| Cu | -60.337 | 0.00 | -8.94 | -15.55 |
| O1 | -119.438 | 0.00 | +14.26 | +22.51 |
| O2 | -119.501 | +0.06 | +16.84 | +27.27 |
| O3 | -119.499 | +0.06 | +16.97 | +27.57 |
| O4 | -120.020 | +0.58 | +14.53 | +23.76 |
| O5 | -119.456 | +0.02 | +16.91 | +27.40 |
| O6 | -119.449 | +0.01 | +16.83 | +27.39 |
| O7 | -119.166 | -0.27 | +14.12 | +22.39 |
| O8 | -119.173 | -0.27 | +15.28 | +23.50 |
| O9 | -119.232 | -0.21 | +15.06 | +23.18 |
| O10 | -119.487 | +0.05 | +16.87 | +27.54 |
| O11 | -119.624 | +0.18 | +17.15 | +27.96 |
| O12 | -119.233 | -0.21 | +13.64 | +22.26 |

The Madelung potentials are Ewald sums over point charges at the other nuclei. A higher one binds electrons more tightly, but it leaves out the atom's own charge and the shapes of its neighbours, so it need not follow small shifts. Their energy, E = ½ Σ qV, is -14.38 eV per atom with the Bader charges and -35.86 with the nominal ones.

## Thermal expansion and heat capacity of polymorph S2

The phonons here are calculated in the learned interatomic potential that was used for the structure search.

A harmonic crystal doesn't expand. A real one does because its frequencies change with strain, so that straining it can lower the phonons' free energy at the cost of some elastic energy. Two routes are taken. The first expands to first order about the static structure, which gives every direction. The second finds the least of the free energy over several volumes, which also gives the bulk modulus against temperature, but it keeps the static shape of the cell at each volume. Neither includes the change of frequency that the phonons' own amplitudes bring.

### Polymorph S2

The structure (Cm, 42 atoms) was taken from DFT and relaxed again in the learned potential, since phonons need a structure at rest in the forces that are used. Its volume went from 15.819 to 15.914 Å³ per atom, a change of 0.6%, and the furthest that an atom moved within the cell was 0.080 Å. The conventional cell is then a = 11.038, b = 16.284 and c = 8.156 Å, with α = 90.0°, β = 114.2° and γ = 90.0°.

The force constants come from moving each of the 42 atoms of the primitive cell by ±0.02 Å along three axes, in a supercell of 2562 atoms whose shortest repeat is 36.9 Å. On a mesh of 8×8×8 wave vectors, which avoids Γ, the frequencies reach 24.80 THz and average 9.95 THz. As interpolated, the lowest is imaginary, at 0.19i THz, and the 0.01% of the modes that are imaginary or under 0.1 THz are left out of every sum.



The mesh's modes are spread as follows, per atom of the crystal. Each mode is divided among the elements by their shares of its kinetic energy.

| Frequency (THz) | All | O | Na | K | Ca | Cu | Ta | Tl |
| --- | --- | --- | --- | --- | --- | --- | --- | --- |
| 0.00 to 0.83 | 0.0091 | 0.0014 | 0.0001 | 0.0003 | 0.0009 | 0.0002 | 0.0041 | 0.0021 |
| 0.83 to 1.65 | 0.1470 | 0.0082 | 0.0011 | 0.0105 | 0.0039 | 0.0031 | 0.0224 | 0.0979 |
| 1.65 to 2.48 | 0.1462 | 0.0172 | 0.0031 | 0.0360 | 0.0081 | 0.0042 | 0.0484 | 0.0291 |
| 2.48 to 3.31 | 0.1837 | 0.0261 | 0.0042 | 0.0217 | 0.0118 | 0.0196 | 0.0918 | 0.0085 |
| 3.31 to 4.13 | 0.1498 | 0.0185 | 0.0111 | 0.0469 | 0.0075 | 0.0167 | 0.0473 | 0.0018 |
| 4.13 to 4.96 | 0.1592 | 0.0371 | 0.0150 | 0.0140 | 0.0231 | 0.0059 | 0.0631 | 0.0011 |
| 4.96 to 5.79 | 0.1581 | 0.0529 | 0.0090 | 0.0051 | 0.0492 | 0.0038 | 0.0375 | 0.0007 |
| 5.79 to 6.61 | 0.1804 | 0.1015 | 0.0024 | 0.0056 | 0.0482 | 0.0043 | 0.0178 | 0.0006 |
| 6.61 to 7.44 | 0.1475 | 0.0666 | 0.0030 | 0.0013 | 0.0617 | 0.0020 | 0.0125 | 0.0004 |
| 7.44 to 8.27 | 0.1265 | 0.0392 | 0.0036 | 0.0006 | 0.0727 | 0.0011 | 0.0092 | 0.0001 |
| 8.27 to 9.09 | 0.1468 | 0.0595 | 0.0150 | 0.0002 | 0.0527 | 0.0012 | 0.0181 | 0.0001 |
| 9.09 to 9.92 | 0.1582 | 0.1081 | 0.0013 | 0.0002 | 0.0356 | 0.0022 | 0.0108 | 0.0001 |
| 9.92 to 10.75 | 0.1172 | 0.0939 | 0.0009 | 0.0001 | 0.0175 | 0.0010 | 0.0038 | 0.0000 |
| 10.75 to 11.57 | 0.1424 | 0.1234 | 0.0005 | 0.0001 | 0.0143 | 0.0004 | 0.0035 | 0.0001 |
| 11.57 to 12.40 | 0.0973 | 0.0873 | 0.0002 | 0.0001 | 0.0053 | 0.0003 | 0.0041 | 0.0001 |
| 12.40 to 13.23 | 0.0605 | 0.0532 | 0.0001 | 0.0001 | 0.0036 | 0.0001 | 0.0034 | 0.0000 |
| 13.23 to 14.05 | 0.0999 | 0.0929 | 0.0003 | 0.0001 | 0.0049 | 0.0002 | 0.0016 | 0.0000 |
| 14.05 to 14.88 | 0.1425 | 0.1364 | 0.0002 | 0.0000 | 0.0032 | 0.0006 | 0.0020 | 0.0000 |
| 14.88 to 15.71 | 0.0561 | 0.0525 | 0.0000 | 0.0000 | 0.0012 | 0.0009 | 0.0014 | 0.0000 |
| 15.71 to 16.53 | 0.0070 | 0.0062 | 0.0000 | 0.0000 | 0.0001 | 0.0000 | 0.0006 | 0.0000 |
| 16.53 to 17.36 | 0.0191 | 0.0175 | 0.0000 | 0.0000 | 0.0003 | 0.0000 | 0.0013 | 0.0000 |
| 17.36 to 18.19 | 0.0443 | 0.0415 | 0.0000 | 0.0000 | 0.0004 | 0.0000 | 0.0023 | 0.0000 |
| 18.19 to 19.01 | 0.0668 | 0.0630 | 0.0000 | 0.0000 | 0.0004 | 0.0000 | 0.0033 | 0.0000 |
| 19.01 to 19.84 | 0.1266 | 0.1196 | 0.0000 | 0.0000 | 0.0005 | 0.0001 | 0.0063 | 0.0000 |
| 19.84 to 20.67 | 0.0779 | 0.0724 | 0.0000 | 0.0000 | 0.0004 | 0.0007 | 0.0044 | 0.0000 |
| 20.67 to 21.49 | 0.0601 | 0.0559 | 0.0000 | 0.0000 | 0.0003 | 0.0011 | 0.0028 | 0.0000 |
| 21.49 to 22.32 | 0.0258 | 0.0238 | 0.0000 | 0.0000 | 0.0002 | 0.0000 | 0.0017 | 0.0000 |
| 22.32 to 23.15 | 0.0011 | 0.0010 | 0.0000 | 0.0000 | 0.0000 | 0.0000 | 0.0001 | 0.0000 |
| 23.15 to 23.97 | 0.0952 | 0.0925 | 0.0000 | 0.0000 | 0.0005 | 0.0000 | 0.0021 | 0.0000 |
| 23.97 to 24.80 | 0.0476 | 0.0451 | 0.0000 | 0.0000 | 0.0003 | 0.0016 | 0.0007 | 0.0000 |

#### Heat capacity and entropy

With x = hν/kT, a mode adds k·x²eˣ/(eˣ − 1)² to the heat capacity, k[x/(eˣ − 1) − ln(1 − e⁻ˣ)] to the entropy, and hν/2 + kT ln(1 − e⁻ˣ) to the free energy. These are averaged over the mesh, and given per atom. The mean square frequency is 140.13 THz², which corresponds to a Debye temperature of (h/k)·√(5⟨ν²⟩/3) = 733 K.

| T (K) | Free energy (meV) | Energy (meV) | Entropy (k) | Cv (k) | Cv (J/(g K)) |
| --- | --- | --- | --- | --- | --- |
| 0 | 61.74 | 61.74 | 0.0000 | 0.0000 | 0.0000 |
| 30 | 61.65 | 61.96 | 0.1188 | 0.2417 | 0.0370 |
| 40 | 61.51 | 62.22 | 0.2060 | 0.3711 | 0.0567 |
| 50 | 61.29 | 62.60 | 0.3028 | 0.5015 | 0.0767 |
| 75 | 60.36 | 64.02 | 0.5667 | 0.8181 | 0.1251 |
| 100 | 58.84 | 66.10 | 0.8424 | 1.1070 | 0.1693 |
| 125 | 56.73 | 68.77 | 1.1173 | 1.3608 | 0.2081 |
| 150 | 54.03 | 71.94 | 1.3853 | 1.5798 | 0.2416 |
| 200 | 46.96 | 79.53 | 1.8900 | 1.9270 | 0.2947 |
| 250 | 37.81 | 88.41 | 2.3485 | 2.1781 | 0.3331 |
| 300 | 26.79 | 98.20 | 2.7625 | 2.3593 | 0.3608 |
| 350 | 14.07 | 108.67 | 3.1366 | 2.4912 | 0.3809 |
| 400 | −0.19 | 119.62 | 3.4759 | 2.5886 | 0.3959 |
| 450 | −15.84 | 130.94 | 3.7853 | 2.6619 | 0.4071 |
| 500 | −32.77 | 142.54 | 4.0688 | 2.7180 | 0.4156 |
| 600 | −70.06 | 166.32 | 4.5718 | 2.7963 | 0.4276 |
| 700 | −111.37 | 190.65 | 5.0069 | 2.8465 | 0.4353 |
| 800 | −156.20 | 215.34 | 5.3893 | 2.8805 | 0.4405 |
| 900 | −204.14 | 240.27 | 5.7301 | 2.9045 | 0.4441 |
| 1000 | −254.86 | 265.37 | 6.0370 | 2.9220 | 0.4468 |

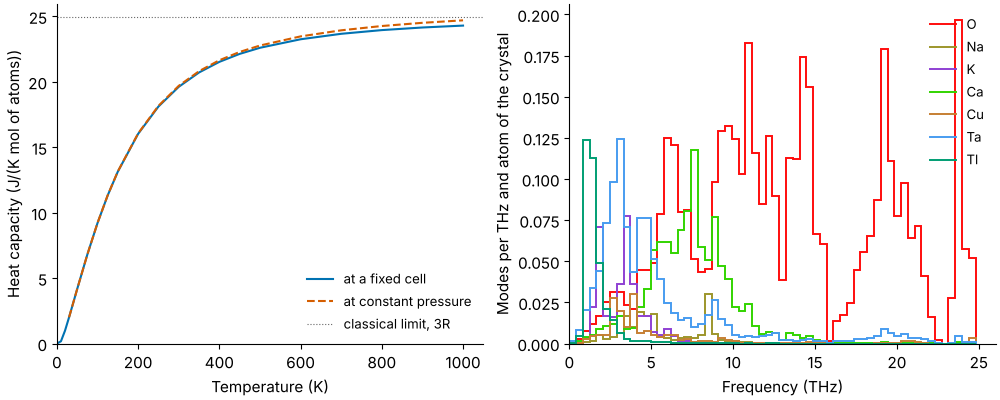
The lattice's heat capacity in S2 (left), and the density of the phonons from which it comes, divided among the elements by their shares of each mode's kinetic energy (right).

#### Stiffness

The cell was strained by ±0.6% in each of the six Voigt directions, with shears as engineering strains, and its atoms were relaxed each time. x, y and z are the Cartesian axes in which the conventional cell's unit vectors are a = (−1.000, 0.000, 0.000), b = (0.000, 1.000, 0.000), c = (0.410, 0.000, −0.912). Stresses are in GPa, and positive in tension.

| Strain | xx | yy | zz | yz | xz | xy | Energy (meV/atom) | Largest shift (Å) |
| --- | --- | --- | --- | --- | --- | --- | --- | --- |
| +xx | 1.023 | 0.147 | 0.270 | 0.000 | 0.087 | 0.000 | 0.306 | 0.017 |
| −xx | −1.052 | −0.155 | −0.281 | 0.000 | −0.100 | 0.000 | 0.312 | 0.018 |
| +yy | 0.147 | 0.641 | 0.246 | 0.000 | −0.033 | 0.000 | 0.194 | 0.020 |
| −yy | −0.156 | −0.650 | −0.258 | 0.000 | 0.034 | 0.000 | 0.197 | 0.023 |
| +zz | 0.270 | 0.248 | 0.873 | 0.000 | −0.005 | 0.000 | 0.264 | 0.017 |
| −zz | −0.281 | −0.258 | −0.894 | 0.000 | 0.010 | 0.000 | 0.268 | 0.017 |
| +yz | 0.000 | −0.001 | −0.001 | 0.086 | 0.000 | −0.020 | 0.026 | 0.019 |
| −yz | 0.000 | −0.001 | −0.001 | −0.086 | 0.000 | 0.020 | 0.026 | 0.019 |
| +xz | 0.091 | −0.035 | −0.008 | 0.000 | 0.306 | 0.000 | 0.094 | 0.004 |
| −xz | −0.096 | 0.031 | 0.007 | 0.000 | −0.306 | 0.000 | 0.094 | 0.004 |
| +xy | 0.000 | 0.000 | 0.000 | −0.020 | 0.000 | 0.038 | 0.014 | 0.016 |
| −xy | 0.000 | 0.000 | 0.000 | 0.020 | 0.000 | −0.038 | 0.014 | 0.016 |

Each column of the stiffness is the difference between two such stresses over 0.012. So C₁₁ = (1.023 − (−1.052))/0.012 = 172.9 GPa. Making the matrix symmetric and giving it the relaxed structure's symmetry changes no entry by more than 0.1 GPa.

| C (GPa) | xx | yy | zz | yz | xz | xy |
| --- | --- | --- | --- | --- | --- | --- |
| xx | 172.9 | 25.2 | 45.9 | 0.0 | 15.6 | 0.0 |
| yy | 25.2 | 107.7 | 42.1 | 0.0 | −5.5 | 0.0 |
| zz | 45.9 | 42.1 | 147.2 | 0.0 | −1.2 | 0.0 |
| yz | 0.0 | 0.0 | 0.0 | 14.4 | 0.0 | −3.3 |
| xz | 15.6 | −5.5 | −1.2 | 0.0 | 51.0 | 0.0 |
| xy | 0.0 | 0.0 | 0.0 | −3.3 | 0.0 | 6.4 |

Its least eigenvalue is 5.2 GPa, so it resists every strain. Its inverse is the compliance S, and one over the sum of S's upper left nine entries is the static bulk modulus under even pressure, 69.4 GPa.

#### Grüneisen parameters

The force constants were calculated again in each of the twelve strained cells. A mode with eigenvector e and angular frequency ω then has γᵢ = −⟨e|∂D/∂εᵢ|e⟩/(2ω²) = −∂ln ω/∂εᵢ, where D is the dynamical matrix, and its volume parameter is the mean of γ along x, y and z. The optical modes at Γ are these. Each tensor is given the relaxed structure's symmetry, since a supercell can have less. Modes within 0.005 THz share their mean. No separate long-range electric term is added to the phonons, so the splitting of longitudinal from transverse optical modes is missing at Γ and rough near it.

| Mode | THz | Mostly | γ xx | γ yy | γ zz | γ volume |
| --- | --- | --- | --- | --- | --- | --- |
| 4 | 1.03 | Tl 90% | 1.21 | 0.27 | 0.98 | 0.82 |
| 5 | 1.20 | Tl 81% | −0.31 | 1.35 | 0.62 | 0.55 |
| 6 | 1.42 | Tl 90% | −0.03 | 3.27 | 2.38 | 1.87 |
| 7 | 1.55 | Tl 64% | −0.13 | 0.22 | −0.54 | −0.15 |
| 8 | 1.63 | K 64% | −0.27 | −0.76 | 0.06 | −0.32 |
| 9 | 1.80 | Tl 69% | 0.01 | 1.95 | 1.76 | 1.24 |
| 10 | 1.93 | Tl 54% | 0.49 | 1.38 | 0.86 | 0.91 |
| 11 | 2.07 | K 56% | 0.25 | −0.31 | 0.32 | 0.09 |
| 12 | 2.45 | Ta 65% | −0.82 | −0.68 | −0.28 | −0.59 |
| 13 | 2.62 | Ta 60% | −0.72 | 0.15 | 0.12 | −0.15 |
| 14 | 2.63 | Ta 46% | 0.86 | −0.38 | −0.39 | 0.03 |
| 15 | 2.74 | Cu 47% | 1.15 | −0.41 | 0.31 | 0.35 |
| 16 | 2.91 | Ta 76% | 1.14 | 0.34 | −0.40 | 0.36 |
| 17 | 3.03 | Ta 52% | 0.28 | −0.14 | 0.50 | 0.21 |
| 18 | 3.07 | Ta 56% | 0.84 | −0.22 | 0.54 | 0.39 |
| 19 | 3.13 | K 62% | 0.55 | 1.77 | 3.29 | 1.87 |
| 20 | 3.22 | Ta 59% | 0.64 | 0.15 | 0.33 | 0.37 |
| 21 | 3.33 | Ta 74% | 0.96 | −0.35 | −0.16 | 0.15 |
| 22 | 3.41 | K 35% | 0.78 | 1.66 | 0.86 | 1.10 |
| 23 | 3.42 | K 52% | 1.15 | 1.37 | 1.09 | 1.20 |
| 24 | 3.66 | Ta 50% | 1.71 | 1.61 | 1.83 | 1.72 |
| 25 | 3.72 | K 67% | 0.87 | 1.57 | 0.74 | 1.06 |
| 26 | 3.98 | Ta 50% | 0.54 | 0.58 | 0.94 | 0.69 |
| 27 | 3.99 | Cu 52% | −0.02 | −0.64 | −0.05 | −0.24 |
| 28 | 4.12 | Ta 45% | 0.29 | −0.11 | 0.58 | 0.25 |
| 29 | 4.38 | Ta 31% | 0.99 | 0.13 | 0.37 | 0.50 |
| 30 | 4.41 | O 52% | −0.64 | −0.91 | −0.31 | −0.62 |
| 31 | 4.51 | K 39% | 0.54 | 1.43 | 1.83 | 1.27 |
| 32 | 4.76 | Ta 34% | 0.65 | 0.55 | 0.32 | 0.51 |
| 33 | 4.79 | Ta 52% | 0.66 | 1.23 | 0.89 | 0.92 |
| 34 | 5.01 | O 45% | −0.35 | −0.63 | −0.26 | −0.41 |
| 35 | 5.14 | Ta 51% | 0.29 | 0.75 | 0.65 | 0.56 |
| 36 | 5.19 | Ca 40% | 0.38 | −0.31 | 0.32 | 0.13 |
| 37 | 5.31 | Ca 40% | 0.48 | 1.01 | 1.01 | 0.83 |
| 38 | 5.32 | Ca 60% | 1.12 | 0.20 | 0.23 | 0.52 |
| 39 | 5.59 | Ca 49% | 0.38 | 0.25 | 0.49 | 0.37 |
| 40 | 5.62 | O 56% | −0.07 | −0.19 | 0.09 | −0.06 |
| 41 | 5.80 | O 42% | 0.74 | −0.09 | 0.80 | 0.48 |
| 42 | 5.91 | O 67% | −0.35 | 0.40 | 0.39 | 0.15 |
| 43 | 6.01 | O 77% | −0.02 | 0.37 | 0.19 | 0.18 |
| 44 | 6.10 | O 57% | 0.95 | 0.90 | 0.82 | 0.89 |
| 45 | 6.27 | O 60% | 0.38 | 1.07 | 1.17 | 0.88 |
| 46 | 6.42 | O 63% | −0.10 | 0.03 | −0.05 | −0.04 |
| 47 | 6.43 | O 80% | −0.10 | 0.03 | −0.05 | −0.04 |
| 48 | 6.52 | O 65% | 0.27 | 0.20 | 0.32 | 0.27 |
| 49 | 6.55 | O 56% | 1.16 | 0.42 | 0.50 | 0.69 |
| 50 | 6.88 | Ca 69% | 1.20 | −0.22 | 0.72 | 0.57 |
| 51 | 7.01 | Ca 47% | 1.22 | 0.45 | 0.62 | 0.76 |
| 52 | 7.12 | O 54% | 0.87 | 0.39 | −0.06 | 0.40 |
| 53 | 7.19 | O 55% | 1.26 | 0.22 | 0.10 | 0.53 |
| 54 | 7.35 | O 45% | 1.07 | 0.35 | 0.81 | 0.74 |
| 55 | 7.42 | Ca 72% | 1.85 | 0.41 | 1.20 | 1.15 |
| 56 | 7.46 | Ca 83% | 1.46 | 0.73 | 1.53 | 1.24 |
| 57 | 7.73 | Ca 47% | 2.09 | 0.13 | −0.08 | 0.71 |
| 58 | 7.86 | Ca 51% | 2.15 | 0.27 | 0.20 | 0.87 |
| 59 | 8.16 | Ca 38% | 1.66 | 1.04 | 1.10 | 1.27 |
| 60 | 8.37 | Na 60% | 1.56 | 2.16 | 0.51 | 1.41 |
| 61 | 8.38 | Ca 50% | 2.41 | 0.86 | −0.10 | 1.05 |
| 62 | 8.66 | Ca 49% | 1.59 | 0.80 | 2.78 | 1.72 |
| 63 | 8.82 | O 47% | 1.78 | 0.46 | 1.73 | 1.33 |
| 64 | 8.99 | O 45% | 0.98 | 0.49 | 1.60 | 1.02 |
| 65 | 9.07 | O 52% | 1.29 | 0.55 | 1.64 | 1.16 |
| 66 | 9.09 | O 70% | 1.27 | 0.24 | 0.19 | 0.57 |
| 67 | 9.26 | O 69% | 1.35 | 0.39 | 1.21 | 0.98 |
| 68 | 9.33 | O 82% | 1.26 | 0.28 | 0.59 | 0.71 |
| 69 | 9.51 | O 43% | 1.18 | 0.53 | 0.81 | 0.84 |
| 70 | 9.51 | O 61% | 1.18 | 0.53 | 0.81 | 0.84 |
| 71 | 9.85 | O 56% | 2.05 | 0.30 | 0.88 | 1.08 |
| 72 | 10.05 | O 83% | 1.76 | −0.01 | 0.44 | 0.73 |
| 73 | 10.10 | O 70% | 2.16 | 0.44 | 0.58 | 1.06 |
| 74 | 10.26 | O 73% | 2.45 | 0.24 | 0.99 | 1.23 |
| 75 | 10.33 | O 73% | 2.18 | 0.24 | 0.21 | 0.88 |
| 76 | 10.39 | O 84% | 1.72 | 0.36 | 0.91 | 1.00 |
| 77 | 10.68 | O 88% | 1.31 | 0.66 | 0.90 | 0.96 |
| 78 | 10.89 | O 77% | 2.91 | 0.47 | 0.92 | 1.43 |
| 79 | 10.91 | O 90% | 1.22 | 0.74 | 0.54 | 0.83 |
| 80 | 11.11 | O 97% | 1.47 | 0.67 | 0.62 | 0.92 |
| 81 | 11.13 | O 79% | 2.51 | 0.70 | 0.90 | 1.37 |
| 82 | 11.32 | O 90% | 1.57 | 0.54 | 0.37 | 0.83 |
| 83 | 11.53 | O 88% | 1.49 | 0.60 | 0.75 | 0.95 |
| 84 | 11.78 | O 90% | 1.38 | 0.51 | 0.59 | 0.83 |
| 85 | 12.09 | O 91% | 1.16 | 0.91 | 0.64 | 0.91 |
| 86 | 12.26 | O 92% | 0.63 | 0.62 | 0.16 | 0.47 |
| 87 | 12.44 | O 82% | 1.07 | 0.59 | 0.25 | 0.64 |
| 88 | 12.47 | O 90% | 0.52 | 0.54 | 0.21 | 0.42 |
| 89 | 12.64 | O 91% | 0.61 | 0.51 | 0.34 | 0.48 |
| 90 | 12.76 | O 85% | 1.56 | 0.37 | 0.50 | 0.81 |
| 91 | 13.39 | O 90% | 1.44 | 0.44 | 0.77 | 0.89 |
| 92 | 13.48 | O 96% | 1.18 | 0.62 | 0.83 | 0.88 |
| 93 | 13.90 | O 95% | 1.46 | 0.38 | 0.69 | 0.84 |
| 94 | 13.93 | O 95% | 0.48 | 0.45 | 0.56 | 0.50 |
| 95 | 14.29 | O 97% | 0.95 | 0.47 | 0.58 | 0.66 |
| 96 | 14.43 | O 96% | 1.12 | 0.66 | 0.62 | 0.80 |
| 97 | 14.44 | O 94% | 1.01 | 0.71 | 0.65 | 0.79 |
| 98 | 14.52 | O 95% | 1.21 | 0.56 | 0.48 | 0.75 |
| 99 | 14.74 | O 97% | 1.31 | 0.75 | 0.54 | 0.87 |
| 100 | 14.96 | O 95% | 0.60 | 0.60 | 0.85 | 0.69 |
| 101 | 15.19 | O 89% | 1.21 | 1.26 | 0.78 | 1.09 |
| 102 | 15.42 | O 97% | 0.94 | 1.14 | 0.76 | 0.95 |
| 103 | 15.95 | O 89% | 0.43 | 0.43 | 2.59 | 1.15 |
| 104 | 16.83 | O 93% | 0.67 | 0.36 | 2.26 | 1.10 |
| 105 | 17.10 | O 92% | 0.63 | 0.32 | 2.28 | 1.08 |
| 106 | 18.36 | O 96% | 0.77 | 0.32 | 1.90 | 1.00 |
| 107 | 18.45 | O 94% | 0.71 | 0.40 | 1.06 | 0.72 |
| 108 | 18.81 | O 96% | 0.74 | 0.23 | 2.00 | 0.99 |
| 109 | 19.01 | O 94% | 0.47 | 0.52 | 0.60 | 0.53 |
| 110 | 19.15 | O 94% | 0.35 | 0.26 | 0.76 | 0.46 |
| 111 | 19.22 | O 95% | 0.64 | 0.56 | 1.13 | 0.78 |
| 112 | 19.29 | O 97% | 0.79 | 0.22 | 2.12 | 1.05 |
| 113 | 19.55 | O 94% | 0.42 | 0.52 | 1.10 | 0.68 |
| 114 | 19.92 | O 95% | 0.55 | 0.55 | 1.24 | 0.78 |
| 115 | 20.29 | O 93% | 0.31 | 0.47 | 0.47 | 0.42 |
| 116 | 20.36 | O 91% | 0.57 | 0.79 | 0.70 | 0.69 |
| 117 | 20.70 | O 92% | 0.49 | 0.48 | 0.83 | 0.60 |
| 118 | 20.72 | O 92% | 0.23 | 0.55 | 0.17 | 0.32 |
| 119 | 21.19 | O 98% | 0.53 | 1.01 | 1.00 | 0.85 |
| 120 | 21.20 | O 92% | 0.50 | 0.75 | 1.12 | 0.79 |
| 121 | 23.50 | O 98% | 0.34 | 0.37 | 0.48 | 0.40 |
| 122 | 23.60 | O 98% | 0.35 | 0.37 | 0.54 | 0.42 |
| 123 | 23.64 | O 97% | 0.29 | 0.19 | 0.35 | 0.28 |
| 124 | 23.72 | O 97% | 0.29 | 0.21 | 0.41 | 0.30 |
| 125 | 24.17 | O 98% | 0.55 | 1.06 | 0.58 | 0.73 |
| 126 | 24.36 | O 92% | 0.57 | 1.28 | 0.71 | 0.85 |

Over the whole mesh, with the branches numbered by frequency at each wave vector:

| Branch | Range (THz) | Mean γ | Its standard deviation | Heat capacity at 300 K (k) | Mostly |
| --- | --- | --- | --- | --- | --- |
| 1 | 0.19i to 0.99 | 0.20 | 0.83 | 0.991 | Tl 67% |
| 2 | 0.33 to 1.13 | 0.60 | 0.30 | 0.998 | Tl 69% |
| 3 | 0.46 to 1.30 | 0.83 | 0.31 | 0.997 | Tl 73% |
| 4 | 1.04 to 1.41 | 0.51 | 0.38 | 0.997 | Tl 65% |
| 5 | 1.20 to 1.56 | 0.71 | 0.44 | 0.996 | Tl 65% |
| 6 | 1.39 to 1.63 | 0.42 | 0.53 | 0.995 | Tl 55% |
| 7 | 1.52 to 1.80 | 0.26 | 0.36 | 0.994 | Tl 40% |
| 8 | 1.63 to 1.90 | 0.03 | 0.59 | 0.993 | K 34% |
| 9 | 1.77 to 2.01 | 0.27 | 0.55 | 0.992 | K 30% |
| 10 | 1.93 to 2.14 | 0.14 | 0.33 | 0.991 | K 36% |
| 11 | 1.97 to 2.38 | 0.29 | 0.32 | 0.990 | Ta 41% |
| 12 | 2.17 to 2.50 | 0.28 | 0.31 | 0.988 | Ta 48% |
| 13 | 2.25 to 2.63 | 0.28 | 0.27 | 0.987 | Ta 50% |
| 14 | 2.37 to 2.70 | 0.33 | 0.24 | 0.986 | Ta 49% |
| 15 | 2.51 to 2.88 | 0.29 | 0.25 | 0.985 | Ta 47% |
| 16 | 2.66 to 2.93 | 0.29 | 0.25 | 0.983 | Ta 49% |
| 17 | 2.75 to 3.03 | 0.40 | 0.31 | 0.982 | Ta 51% |
| 18 | 2.92 to 3.12 | 0.62 | 0.38 | 0.981 | Ta 47% |
| 19 | 2.96 to 3.19 | 0.58 | 0.31 | 0.980 | Ta 53% |
| 20 | 3.07 to 3.35 | 0.70 | 0.30 | 0.978 | Ta 53% |
| 21 | 3.21 to 3.42 | 0.96 | 0.50 | 0.977 | Ta 48% |
| 22 | 3.28 to 3.49 | 0.93 | 0.30 | 0.976 | Ta 43% |
| 23 | 3.41 to 3.60 | 1.01 | 0.18 | 0.974 | Ta 37% |
| 24 | 3.57 to 3.75 | 1.11 | 0.23 | 0.972 | K 59% |
| 25 | 3.68 to 3.88 | 1.02 | 0.11 | 0.970 | K 51% |
| 26 | 3.94 to 4.10 | 0.10 | 0.20 | 0.967 | Cu 40% |
| 27 | 4.01 to 4.21 | 0.24 | 0.18 | 0.965 | Ta 34% |
| 28 | 4.10 to 4.36 | 0.35 | 0.31 | 0.963 | Ta 39% |
| 29 | 4.27 to 4.47 | 0.43 | 0.27 | 0.960 | Ta 40% |
| 30 | 4.33 to 4.62 | 0.43 | 0.29 | 0.958 | Ta 44% |
| 31 | 4.48 to 4.68 | 0.51 | 0.32 | 0.956 | Ta 48% |
| 32 | 4.68 to 4.87 | 0.51 | 0.23 | 0.953 | Ta 34% |
| 33 | 4.76 to 5.03 | 0.47 | 0.32 | 0.951 | Ta 36% |
| 34 | 4.83 to 5.12 | 0.36 | 0.35 | 0.949 | Ta 31% |
| 35 | 4.97 to 5.24 | 0.55 | 0.17 | 0.946 | Ta 30% |
| 36 | 5.05 to 5.35 | 0.35 | 0.19 | 0.943 | Ca 35% |
| 37 | 5.23 to 5.47 | 0.37 | 0.22 | 0.941 | Ca 36% |
| 38 | 5.30 to 5.62 | 0.31 | 0.19 | 0.939 | Ca 37% |
| 39 | 5.46 to 5.74 | 0.33 | 0.15 | 0.935 | O 39% |
| 40 | 5.58 to 5.83 | 0.38 | 0.14 | 0.934 | O 50% |
| 41 | 5.74 to 6.01 | 0.39 | 0.16 | 0.930 | O 53% |
| 42 | 5.84 to 6.08 | 0.52 | 0.18 | 0.928 | O 58% |
| 43 | 6.01 to 6.18 | 0.57 | 0.13 | 0.925 | O 54% |
| 44 | 6.08 to 6.27 | 0.64 | 0.17 | 0.923 | O 53% |
| 45 | 6.15 to 6.39 | 0.56 | 0.18 | 0.920 | O 54% |
| 46 | 6.29 to 6.55 | 0.43 | 0.23 | 0.917 | O 58% |
| 47 | 6.38 to 6.65 | 0.09 | 0.37 | 0.915 | O 62% |
| 48 | 6.48 to 6.78 | 0.35 | 0.43 | 0.912 | O 55% |
| 49 | 6.56 to 6.95 | 0.60 | 0.13 | 0.908 | O 47% |
| 50 | 6.71 to 7.19 | 0.60 | 0.16 | 0.904 | O 46% |
| 51 | 6.89 to 7.40 | 0.68 | 0.12 | 0.901 | O 46% |
| 52 | 6.97 to 7.45 | 0.67 | 0.16 | 0.898 | O 46% |
| 53 | 7.05 to 7.52 | 0.72 | 0.13 | 0.895 | O 46% |
| 54 | 7.20 to 7.63 | 0.84 | 0.12 | 0.891 | Ca 47% |
| 55 | 7.36 to 7.70 | 0.99 | 0.19 | 0.888 | Ca 62% |
| 56 | 7.48 to 7.85 | 0.99 | 0.12 | 0.884 | Ca 66% |
| 57 | 7.61 to 7.97 | 0.97 | 0.09 | 0.881 | Ca 66% |
| 58 | 7.77 to 8.22 | 0.96 | 0.13 | 0.875 | Ca 51% |
| 59 | 7.89 to 8.44 | 1.05 | 0.13 | 0.870 | Ca 43% |
| 60 | 7.97 to 8.51 | 1.15 | 0.20 | 0.864 | Ca 34% |
| 61 | 8.13 to 8.86 | 1.15 | 0.23 | 0.858 | Ca 41% |
| 62 | 8.46 to 8.90 | 1.06 | 0.19 | 0.854 | O 39% |
| 63 | 8.54 to 8.97 | 0.98 | 0.17 | 0.850 | O 46% |
| 64 | 8.57 to 9.12 | 0.99 | 0.15 | 0.848 | O 45% |
| 65 | 8.74 to 9.21 | 0.90 | 0.13 | 0.844 | O 43% |
| 66 | 8.94 to 9.28 | 0.94 | 0.15 | 0.840 | O 64% |
| 67 | 9.06 to 9.35 | 0.94 | 0.14 | 0.837 | O 64% |
| 68 | 9.19 to 9.44 | 0.96 | 0.12 | 0.834 | O 74% |
| 69 | 9.36 to 9.63 | 0.85 | 0.16 | 0.828 | O 66% |
| 70 | 9.46 to 9.77 | 0.94 | 0.16 | 0.824 | O 66% |
| 71 | 9.62 to 9.88 | 0.93 | 0.15 | 0.820 | O 70% |
| 72 | 9.70 to 10.06 | 0.81 | 0.13 | 0.817 | O 77% |
| 73 | 9.88 to 10.11 | 0.87 | 0.10 | 0.811 | O 79% |
| 74 | 9.93 to 10.33 | 0.89 | 0.15 | 0.808 | O 81% |
| 75 | 10.09 to 10.65 | 0.91 | 0.14 | 0.800 | O 80% |
| 76 | 10.15 to 10.70 | 1.05 | 0.19 | 0.796 | O 80% |
| 77 | 10.52 to 10.85 | 1.19 | 0.17 | 0.788 | O 81% |
| 78 | 10.68 to 10.95 | 1.15 | 0.18 | 0.784 | O 84% |
| 79 | 10.80 to 11.06 | 1.16 | 0.20 | 0.780 | O 84% |
| 80 | 10.88 to 11.20 | 1.02 | 0.14 | 0.776 | O 89% |
| 81 | 11.00 to 11.28 | 0.98 | 0.10 | 0.772 | O 88% |
| 82 | 11.11 to 11.50 | 0.93 | 0.11 | 0.765 | O 89% |
| 83 | 11.39 to 11.77 | 0.86 | 0.07 | 0.759 | O 88% |
| 84 | 11.51 to 12.03 | 0.81 | 0.08 | 0.752 | O 89% |
| 85 | 11.73 to 12.25 | 0.82 | 0.09 | 0.743 | O 89% |
| 86 | 11.97 to 12.46 | 0.60 | 0.07 | 0.735 | O 91% |
| 87 | 12.17 to 12.63 | 0.60 | 0.08 | 0.730 | O 91% |
| 88 | 12.29 to 12.84 | 0.67 | 0.11 | 0.724 | O 87% |
| 89 | 12.38 to 13.31 | 0.66 | 0.10 | 0.716 | O 88% |
| 90 | 12.75 to 13.49 | 0.79 | 0.12 | 0.697 | O 91% |
| 91 | 13.29 to 13.66 | 0.84 | 0.07 | 0.690 | O 92% |
| 92 | 13.47 to 13.79 | 0.80 | 0.04 | 0.683 | O 93% |
| 93 | 13.62 to 13.96 | 0.78 | 0.06 | 0.676 | O 93% |
| 94 | 13.80 to 14.17 | 0.64 | 0.10 | 0.669 | O 95% |
| 95 | 14.16 to 14.30 | 0.75 | 0.08 | 0.661 | O 95% |
| 96 | 14.22 to 14.45 | 0.53 | 0.08 | 0.656 | O 97% |
| 97 | 14.35 to 14.59 | 0.59 | 0.08 | 0.653 | O 97% |
| 98 | 14.51 to 14.67 | 0.90 | 0.03 | 0.648 | O 94% |
| 99 | 14.58 to 14.78 | 0.87 | 0.04 | 0.644 | O 95% |
| 100 | 14.73 to 15.15 | 0.91 | 0.10 | 0.637 | O 95% |
| 101 | 15.10 to 15.44 | 1.04 | 0.06 | 0.623 | O 93% |
| 102 | 15.23 to 15.54 | 0.97 | 0.05 | 0.618 | O 95% |
| 103 | 16.04 to 18.01 | 1.02 | 0.08 | 0.556 | O 92% |
| 104 | 16.34 to 18.17 | 0.97 | 0.10 | 0.543 | O 92% |
| 105 | 17.11 to 18.46 | 0.97 | 0.09 | 0.526 | O 94% |
| 106 | 17.91 to 18.72 | 0.91 | 0.08 | 0.511 | O 94% |
| 107 | 18.42 to 18.95 | 0.80 | 0.07 | 0.498 | O 94% |
| 108 | 18.79 to 19.10 | 0.82 | 0.09 | 0.489 | O 95% |
| 109 | 18.95 to 19.24 | 0.77 | 0.13 | 0.485 | O 95% |
| 110 | 19.07 to 19.32 | 0.74 | 0.12 | 0.481 | O 95% |
| 111 | 19.19 to 19.54 | 0.71 | 0.10 | 0.477 | O 94% |
| 112 | 19.29 to 19.75 | 0.65 | 0.10 | 0.470 | O 94% |
| 113 | 19.56 to 19.89 | 0.71 | 0.07 | 0.462 | O 94% |
| 114 | 19.71 to 20.35 | 0.62 | 0.09 | 0.455 | O 93% |
| 115 | 19.98 to 20.43 | 0.65 | 0.08 | 0.446 | O 93% |
| 116 | 20.17 to 20.75 | 0.61 | 0.09 | 0.439 | O 93% |
| 117 | 20.52 to 21.06 | 0.65 | 0.08 | 0.430 | O 92% |
| 118 | 20.76 to 21.21 | 0.78 | 0.12 | 0.420 | O 93% |
| 119 | 20.99 to 21.66 | 0.62 | 0.11 | 0.408 | O 93% |
| 120 | 21.20 to 22.43 | 0.59 | 0.12 | 0.395 | O 92% |
| 121 | 23.49 to 23.64 | 0.41 | 0.02 | 0.343 | O 97% |
| 122 | 23.55 to 23.68 | 0.40 | 0.03 | 0.342 | O 97% |
| 123 | 23.64 to 23.80 | 0.30 | 0.01 | 0.339 | O 97% |
| 124 | 23.71 to 23.88 | 0.30 | 0.02 | 0.338 | O 97% |
| 125 | 24.11 to 24.28 | 0.75 | 0.02 | 0.326 | O 98% |
| 126 | 24.37 to 24.80 | 0.83 | 0.01 | 0.316 | O 92% |

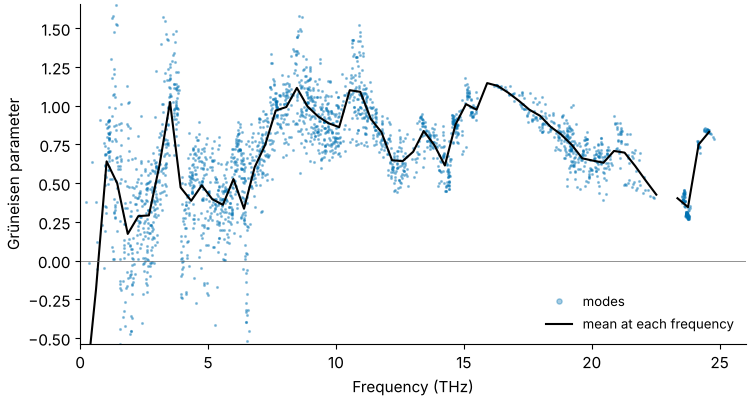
The volume Grüneisen parameters of 2,500 modes of S2 picked at random from the mesh, of which 20 lie outside the plot. A positive one softens as the crystal swells. Modes with a negative one hold 5.1% of the heat capacity at 300 K.

#### Expansion to first order

Warming at a fixed cell builds up a thermal pressure, positive in compression, whose slope with temperature is Σ c·γᵢ/V over the modes, where c is a mode's heat capacity. Letting the cell yield turns that into α = S·Σ c·γ/V. At 300 K, Cv = 2.3593 k per atom and V = 15.914 Å³ per atom, so Cv/V = 2.0468 MPa/K.

| Direction | γ, weighted by heat capacity | Thermal pressure's slope (MPa/K) | α (10⁻⁶/K) |
| --- | --- | --- | --- |
| xx | 0.853 | 1.747 | 7.93 |
| yy | 0.464 | 0.949 | 4.70 |
| zz | 0.687 | 1.406 | 5.74 |
| yz | 0.000 | 0.000 | 0.00 |
| xz | 0.035 | 0.072 | −0.35 |
| xy | 0.000 | 0.000 | 0.00 |

The first three add up to a volume coefficient of 18.4×10⁻⁶/K, and the shears are engineering strains. The tensor's principal values are 4.7, 5.7, 7.9×10⁻⁶/K. Zero-point motion alone swells the static cell by 0.61% in volume. The heat capacity at constant pressure adds T·V·α·C·α, which is 0.0091 k per atom at 300 K.

| T (K) | γ = αBV/Cv | α along a (10⁻⁶/K) | along b | along c | α volume | Volume over the static one (%) | Cp (J/(K mol of atoms)) |
| --- | --- | --- | --- | --- | --- | --- | --- |
| 30 | 0.445 | 0.29 | 0.57 | 0.81 | 1.34 | 0.615 | 2.009 |
| 40 | 0.451 | 0.52 | 0.81 | 1.14 | 2.09 | 0.617 | 3.086 |
| 50 | 0.462 | 0.78 | 1.03 | 1.47 | 2.89 | 0.619 | 4.170 |
| 75 | 0.496 | 1.67 | 1.57 | 2.28 | 5.07 | 0.629 | 6.804 |
| 100 | 0.531 | 2.78 | 2.08 | 2.98 | 7.35 | 0.644 | 9.208 |
| 125 | 0.558 | 3.88 | 2.57 | 3.56 | 9.50 | 0.666 | 11.322 |
| 150 | 0.578 | 4.85 | 3.02 | 4.07 | 11.42 | 0.692 | 13.149 |
| 200 | 0.603 | 6.31 | 3.75 | 4.96 | 14.52 | 0.757 | 16.054 |
| 250 | 0.616 | 7.28 | 4.30 | 5.68 | 16.76 | 0.836 | 18.162 |
| 300 | 0.623 | 7.93 | 4.70 | 6.24 | 18.36 | 0.924 | 19.692 |
| 350 | 0.627 | 8.37 | 4.99 | 6.66 | 19.52 | 1.018 | 20.812 |
| 400 | 0.630 | 8.69 | 5.21 | 6.99 | 20.37 | 1.118 | 21.647 |
| 450 | 0.632 | 8.92 | 5.38 | 7.23 | 21.01 | 1.222 | 22.281 |
| 500 | 0.633 | 9.10 | 5.51 | 7.43 | 21.50 | 1.328 | 22.771 |
| 600 | 0.634 | 9.33 | 5.69 | 7.70 | 22.18 | 1.547 | 23.469 |
| 700 | 0.635 | 9.48 | 5.81 | 7.87 | 22.61 | 1.771 | 23.934 |
| 800 | 0.636 | 9.58 | 5.89 | 7.99 | 22.90 | 1.998 | 24.262 |
| 900 | 0.636 | 9.65 | 5.94 | 8.07 | 23.11 | 2.229 | 24.507 |
| 1000 | 0.637 | 9.70 | 5.98 | 8.13 | 23.26 | 2.460 | 24.697 |

Under 30 K the mesh is too coarse for the few modes that count.

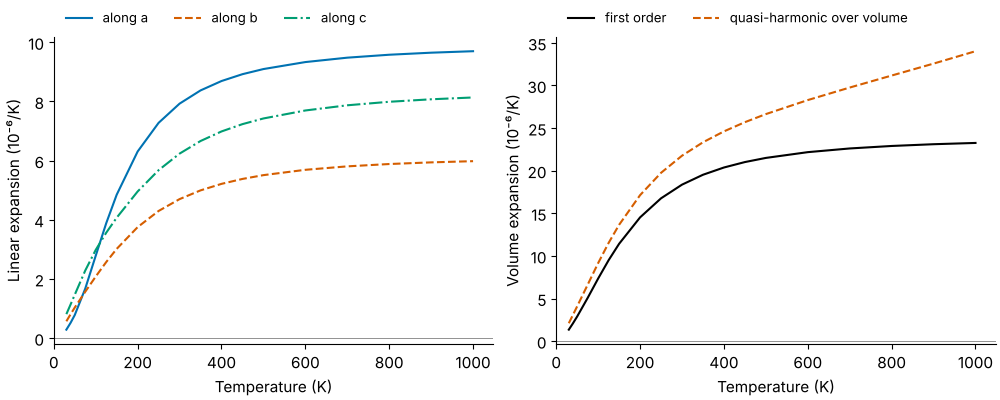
The coefficients of thermal expansion of S2, along the conventional cell's axes to first order (left) and of its volume (right). The quasi-harmonic curve ends where its least free energy leaves the volumes in the fit, or at 1,000 K.

#### The quasi-harmonic approximation over volume

At each of these volumes the cell's shape and the atoms were relaxed in the static potential, and the phonons were calculated again. Energies are in meV per atom, the static one being measured from the static minimum.

| Change (%) | Volume (Å³/atom) | Static energy | Static pressure (GPa) | Lowest mode (THz) | Mean (THz) | Phonons' free energy at 0 K | 300 K | 600 K | 900 K | In the fit |
| --- | --- | --- | --- | --- | --- | --- | --- | --- | --- | --- |
| −3.5 | 15.357 | 4.47 | 2.644 | 0.20i | 10.194 | 63.24 | 28.97 | −66.45 | −198.95 | yes |
| −2.0 | 15.596 | 1.42 | 1.456 | 0.19i | 10.091 | 62.60 | 28.07 | −67.91 | −201.04 | yes |
| −1.0 | 15.755 | 0.35 | 0.711 | 0.19i | 10.021 | 62.17 | 27.43 | −68.98 | −202.59 | yes |
| 0.0 | 15.914 | 0.00 | 0.000 | 0.19i | 9.953 | 61.74 | 26.79 | −70.06 | −204.14 | yes |
| 1.0 | 16.073 | 0.34 | −0.678 | 0.18i | 9.885 | 61.32 | 26.14 | −71.16 | −205.72 | yes |
| 2.0 | 16.232 | 1.34 | −1.326 | 0.18i | 9.818 | 60.90 | 25.49 | −72.24 | −207.30 | yes |
| 3.5 | 16.471 | 4.00 | −2.239 | 0.18i | 9.714 | 60.26 | 24.43 | −74.08 | −209.96 | yes |
| 5.0 | 16.710 | 7.97 | −3.082 | 0.19i | 9.606 | 59.59 | 23.15 | −76.35 | −213.27 | yes |
| 7.0 | 17.028 | 15.12 | −4.097 | 0.18i | 9.477 | 58.79 | 21.75 | −78.78 | −216.81 | yes |
| 9.5 | 17.426 | 26.72 | −5.214 | 0.18i | 9.319 | 57.81 | 19.89 | −82.09 | −221.64 | yes |

Modes that are imaginary or under 0.1 THz are left out of the sums, and take their entropy with them. So the fit uses the longest run of volumes round the static one in which a real lowest mode keeps a third of its frequency, the share that is left out changes by under 0.05%, the cell relaxed, and the results lie on smooth curves.

The static energy is fitted by a third-order Birch–Murnaghan curve, which gives the calculated pressures within 0.03 GPa, and the phonons' free energy by a parabola, which misses it at 300 K by at most 0.141 meV per atom. Their sum F is least at the equilibrium volume. There B = V·∂²F/∂V², α = (∂s/∂V)/B with s the entropy, and Cp = Cv + T·V·B·α².

| T (K) | Volume (Å³/atom) | B (GPa) | α volume (10⁻⁶/K) | The same to first order | Cp (J/(K mol of atoms)) |
| --- | --- | --- | --- | --- | --- |
| 0 | 16.0124 | 68.1 | 0.0 | 0.0 | 0.000 |
| 50 | 16.0139 | 68.0 | 4.1 | 2.9 | 4.190 |
| 75 | 16.0160 | 67.8 | 6.6 | 5.1 | 6.837 |
| 100 | 16.0191 | 67.6 | 9.2 | 7.3 | 9.253 |
| 125 | 16.0232 | 67.3 | 11.5 | 9.5 | 11.375 |
| 150 | 16.0284 | 67.1 | 13.7 | 11.4 | 13.208 |
| 200 | 16.0408 | 66.5 | 17.1 | 14.5 | 16.118 |
| 250 | 16.0553 | 65.9 | 19.8 | 16.8 | 18.229 |
| 300 | 16.0724 | 65.3 | 21.8 | 18.4 | 19.761 |
| 350 | 16.0905 | 64.6 | 23.3 | 19.5 | 20.884 |
| 400 | 16.1096 | 63.9 | 24.6 | 20.4 | 21.722 |
| 450 | 16.1298 | 63.3 | 25.7 | 21.0 | 22.361 |
| 500 | 16.1510 | 62.6 | 26.6 | 21.5 | 22.858 |
| 600 | 16.1955 | 61.2 | 28.3 | 22.2 | 23.574 |
| 700 | 16.2425 | 59.7 | 29.8 | 22.6 | 24.064 |
| 800 | 16.2922 | 58.3 | 31.2 | 22.9 | 24.425 |
| 900 | 16.3439 | 56.8 | 32.6 | 23.1 | 24.711 |
| 1000 | 16.3987 | 55.3 | 34.0 | 23.3 | 24.952 |

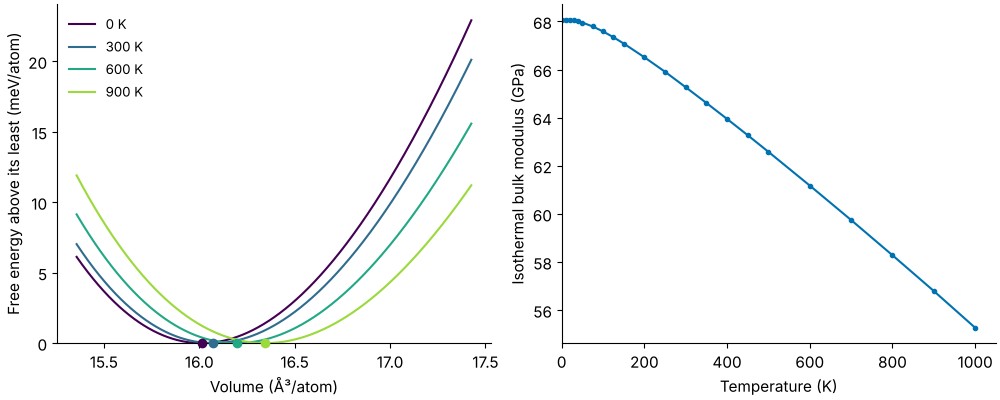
The fitted quasi-harmonic free energy of S2 against volume, each curve measured from its own lowest value, with a dot on each minimum that lies inside the range (left). The bulk modulus is the curvature at the minimum (right).

#### Error bars

The first-order calculation was repeated with a supercell of 1008 atoms, a mesh of 6×6×6 and strains of ±1.0%. Its lowest mode is 0.48i THz. At 300 K the two runs give the following.

| Run | α along a (10⁻⁶/K) | along b | along c | α volume | γ = αBV/Cv | Static B (GPa) | Cp (J/(K mol of atoms)) | Entropy (J/(K mol of atoms)) |
| --- | --- | --- | --- | --- | --- | --- | --- | --- |
| Main | 7.93 | 4.70 | 6.24 | 18.36 | 0.62 | 69.41 | 19.69 | 22.97 |
| Repeated | 7.43 | 5.22 | 5.65 | 18.15 | 0.62 | 69.45 | 19.69 | 22.97 |

The fit over volume was repeated without an outer volume.

| Fit | B (GPa) | α volume (10⁻⁶/K) |
| --- | --- | --- |
| All volumes | 65.27 | 21.76 |
| Without the smallest | 65.70 | 21.93 |
| Without the largest | 64.66 | 21.99 |

| Value | Source | Arithmetic | Change |
| --- | --- | --- | --- |
| Volume expansion, first order (10⁻⁶/K) | supercell, mesh and strain | 18.15 − 18.36 | −0.21 |
| Volume expansion, first order (10⁻⁶/K) | the two theories | 21.76 − 18.36 | 3.40 |
| Volume expansion, quasi-harmonic over volume (10⁻⁶/K) | the two theories | 18.36 − 21.76 | −3.40 |
| Volume expansion, quasi-harmonic over volume (10⁻⁶/K) | the fit's range | 21.99 − 21.76 | 0.23 |
| Grüneisen parameter, αBV/Cv | supercell, mesh and strain | 0.62 − 0.62 | 0.00 |
| Grüneisen parameter, αBV/Cv | the two theories | 3.40 × 0.0339, which is BV/Cv in 10⁶ K | 0.12 |
| Cp (J/(K mol of atoms)) | supercell, mesh and strain | 19.69 − 19.69 | 0.00 |
| Cp (J/(K mol of atoms)) | the expansion's bar | 2 × 3.41/18.36 × 0.08, which is Cp − Cv | 0.03 |
| Vibrational entropy (J/(K mol of atoms)) | supercell, mesh and strain | 22.97 − 22.97 | 0.00 |
| Static bulk modulus (GPa) | supercell, mesh and strain | 69.45 − 69.41 | 0.04 |
| Bulk modulus, quasi-harmonic over volume (GPa) | the fit's range | 64.66 − 65.27 | −0.61 |

A value's bar is the root of the sum of the squares of its changes, and at least one in the last place that is printed.

### The polymorph's values

| At 300 K | Value | Error bar | The bar covers |
| --- | --- | --- | --- |
| Volume expansion, first order (10⁻⁶/K) | 18.4 | ±3.4 | supercell, mesh and strain; the two theories |
| Volume expansion, quasi-harmonic over volume (10⁻⁶/K) | 21.8 | ±3.4 | the two theories; the fit's range |
| Grüneisen parameter, αBV/Cv | 0.62 | ±0.12 | supercell, mesh and strain; the two theories |
| Cp (J/(K mol of atoms)) | 19.69 | ±0.03 | supercell, mesh and strain; the expansion's bar |
| Vibrational entropy (J/(K mol of atoms)) | 22.97 | ±0.01 | supercell, mesh and strain |
| Static bulk modulus (GPa) | 69.4 | ±0.1 | supercell, mesh and strain |
| Bulk modulus, quasi-harmonic over volume (GPa) | 65.3 | ±0.6 | the fit's range |
| Cp (J/(g K)) | 0.362 | ±0.001 | supercell, mesh and strain; the expansion's bar |
| Debye temperature of the hot limit, from the mean square frequency (K) | 733 | not calculated | nothing |

The linear expansion of S2 at 300 K, to first order and in 10⁻⁶/K, is:

| Run | Along a | Along b | Along c | Least principal value | Middle | Greatest |
| --- | --- | --- | --- | --- | --- | --- |
| Main | 7.9 | 4.7 | 6.2 | 4.7 | 5.7 | 7.9 |
| Repeated with other settings | 7.4 | 5.2 | 5.7 | 5.2 | 5.5 | 7.5 |

As a test, six supercells were drawn from the harmonic phonons' own distribution of displacements, with zero-point motion. This is the rms force that the harmonic constants miss in them, as a share of the whole, at the first of 100, 300 and 600 K where it passes 40%. The test's supercell is smaller than the phonons', and has harmonic constants of its own. A large share need not shift an element's mean frequency much.

| T (K) | All atoms of S2 | O | Na | K | Ca | Cu | Ta | Tl |
| --- | --- | --- | --- | --- | --- | --- | --- | --- |
| 300 | 21% | 20% | 31% | 34% | 23% | 31% | 20% | 43% |

No bar covers anharmonicity beyond the quasi-harmonic level or the functional's error. With the force constants interpolated between the supercell's own wave vectors, S2 has imaginary modes down to 0.22i THz, which are left out of any sum that meets them. At q = (−2/11, 0, 1/11) in the conventional cell's reciprocal axes, interpolation gives 0.22i THz, and a supercell that holds that wave vector gives 0.23 THz. So that mode is an artefact of the interpolation. For Tl in S2 43% of the rms force isn't harmonic at 300 K, so that element's motion is rough from there. No separate long-range electric term is added to the phonons, so the splitting of longitudinal from transverse optical modes is missing at Γ and rough near it. Values above room temperature assume that the phase survives.

Further known sources of error: the form of the fit or interpolation.

## Powder patterns and thermal motion of polymorph S2

DFT here is VASP in r²SCAN+rVV10.

The phonons here are calculated in the learned interatomic potential that was used for the structure search.

A powder pattern is how a laboratory would recognise the phase. The lines' places follow from the cell by Bragg's law, λ = 2d sin θ, and their strengths from the structure factor F = Σ f·exp(−2π² g·U·g)·exp(2πi g·r), summed over the atoms. Here g is the reciprocal vector of length 1/d, r an atom's place, U its tensor of mean square displacements, and f its scattering strength. For X-rays f starts at the atomic number and falls with sin θ/λ, and for neutrons it's a fixed length, which doesn't grow with the atomic number. Both come from standard tables for neutral, natural atoms. The wavelength is set to λ = 1.5406 Å (copper Kα₁) throughout.

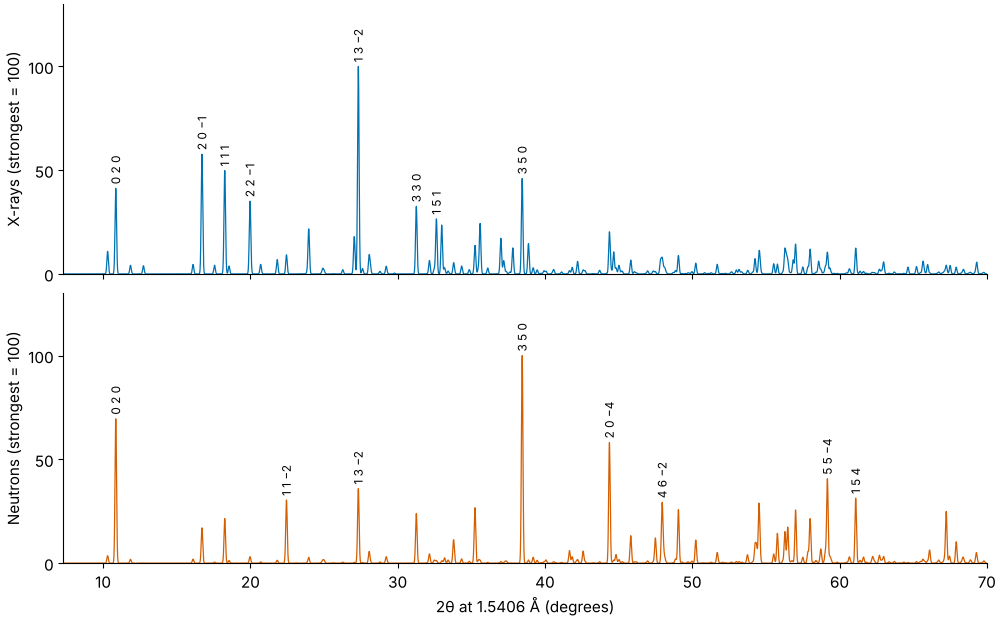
The calculated powder pattern of S2, for X-rays (top) and neutrons (bottom). Lines are given a full width of 0.12°, and some strong peaks are labelled, in the conventional cell of S2, by the reflection that adds the most at their top.

### Polymorph S2

DFT's static cell, in Cm, has a = 11.009, b = 16.240 and c = 8.139 Å, with α = 90.0°, β = 114.0° and γ = 90.0°. The thermal strain comes from the learned potential's phonons in twelve strained cells. To first order it is the elastic compliance times Σ E·γ/V, where E is a mode's energy with its zero-point part, γ its Grüneisen tensor and V the volume. At 300 K that gives 0.37%, 0.24% and 0.34% along a, b and c. The cell then has a = 11.050, b = 16.279 and c = 8.166 Å, with α = 90.0°, β = 114.1° and γ = 90.0°, which is 0.9% larger in volume. The fractional coordinates are left as DFT's.

#### Thermal motion

An atom of mass m has U = Σ E·e·e*/(m·ω²), averaged over the mesh's wave vectors and summed over the branches, where E is a mode's energy with its zero-point part and e the atom's part of its eigenvector. These come from the learned potential's harmonic phonons, on a mesh of 8×8×8. A finite mesh misses a little of the longest waves' motion. At 300 K the distinct sites have the following, in Å², with B = 8π²U for the mean.

| Element and Wyckoff letter | x | y | z | Least U | Middle | Greatest | Mean U | B |
| --- | --- | --- | --- | --- | --- | --- | --- | --- |
| O b | 0.5635 | 0.6063 | 0.6553 | 0.0062 | 0.0088 | 0.0140 | 0.0097 | 0.76 |
| O b | 0.4356 | 0.7197 | 0.8338 | 0.0049 | 0.0076 | 0.0103 | 0.0076 | 0.60 |
| O b | 0.4221 | 0.7200 | 0.3603 | 0.0049 | 0.0072 | 0.0092 | 0.0071 | 0.56 |
| O b | 0.7879 | 0.1095 | 0.5350 | 0.0057 | 0.0080 | 0.0216 | 0.0118 | 0.93 |
| O b | 0.2719 | 0.7790 | 0.4993 | 0.0050 | 0.0067 | 0.0087 | 0.0068 | 0.54 |
| O b | 0.2542 | 0.7795 | 0.0255 | 0.0050 | 0.0072 | 0.0104 | 0.0075 | 0.59 |
| O b | 0.4584 | 0.8919 | 0.8686 | 0.0065 | 0.0090 | 0.0157 | 0.0104 | 0.82 |
| O b | 0.4006 | 0.1079 | 0.3175 | 0.0061 | 0.0079 | 0.0148 | 0.0096 | 0.76 |
| O b | 0.1276 | 0.1057 | 0.2023 | 0.0061 | 0.0086 | 0.0152 | 0.0099 | 0.78 |
| O b | 0.6031 | 0.7792 | 0.1669 | 0.0050 | 0.0073 | 0.0105 | 0.0076 | 0.60 |
| O b | 0.5856 | 0.7766 | 0.6928 | 0.0050 | 0.0063 | 0.0094 | 0.0069 | 0.55 |
| O b | 0.7313 | 0.1079 | 0.9847 | 0.0066 | 0.0092 | 0.0184 | 0.0114 | 0.90 |
| Na a | 0.2822 | 0.0000 | 0.3533 | 0.0089 | 0.0158 | 0.0296 | 0.0181 | 1.43 |
| K a | 0.0567 | 0.0000 | 0.9110 | 0.0134 | 0.0188 | 0.0509 | 0.0277 | 2.19 |
| K a | 0.5031 | 0.0000 | 0.1308 | 0.0137 | 0.0159 | 0.0460 | 0.0252 | 1.99 |
| Ca b | 0.2629 | 0.1764 | 0.7619 | 0.0058 | 0.0061 | 0.0090 | 0.0070 | 0.55 |
| Ca b | 0.5936 | 0.1803 | 0.4306 | 0.0056 | 0.0060 | 0.0084 | 0.0066 | 0.52 |
| Ca b | 0.4280 | 0.6765 | 0.0970 | 0.0057 | 0.0060 | 0.0094 | 0.0071 | 0.56 |
| Cu a | 0.7801 | 0.0000 | 0.5357 | 0.0056 | 0.0103 | 0.0179 | 0.0113 | 0.89 |
| Ta b | 0.2629 | 0.8149 | 0.2604 | 0.0042 | 0.0051 | 0.0055 | 0.0049 | 0.39 |
| Ta b | 0.4317 | 0.6888 | 0.5988 | 0.0043 | 0.0051 | 0.0056 | 0.0050 | 0.39 |
| Ta b | 0.5951 | 0.8141 | 0.9326 | 0.0044 | 0.0056 | 0.0061 | 0.0054 | 0.42 |
| Tl a | 0.6089 | 0.0000 | 0.7516 | 0.0110 | 0.0128 | 0.0320 | 0.0186 | 1.47 |
| Tl a | 0.9823 | 0.0000 | 0.4000 | 0.0136 | 0.0188 | 0.0242 | 0.0189 | 1.49 |

| T (K) | Mean U of O | Mean U of Na | Mean U of K | Mean U of Ca | Mean U of Cu | Mean U of Ta | Mean U of Tl |
| --- | --- | --- | --- | --- | --- | --- | --- |
| 0 | 0.0032 | 0.0047 | 0.0047 | 0.0020 | 0.0022 | 0.0008 | 0.0018 |
| 100 | 0.0044 | 0.0074 | 0.0097 | 0.0030 | 0.0043 | 0.0019 | 0.0064 |
| 200 | 0.0065 | 0.0125 | 0.0179 | 0.0049 | 0.0077 | 0.0035 | 0.0125 |
| 300 | 0.0089 | 0.0181 | 0.0264 | 0.0069 | 0.0113 | 0.0051 | 0.0187 |
| 400 | 0.0114 | 0.0238 | 0.0351 | 0.0090 | 0.0149 | 0.0068 | 0.0249 |
| 600 | 0.0166 | 0.0353 | 0.0524 | 0.0133 | 0.0223 | 0.0101 | 0.0373 |
| 900 | 0.0245 | 0.0527 | 0.0784 | 0.0198 | 0.0333 | 0.0151 | 0.0560 |

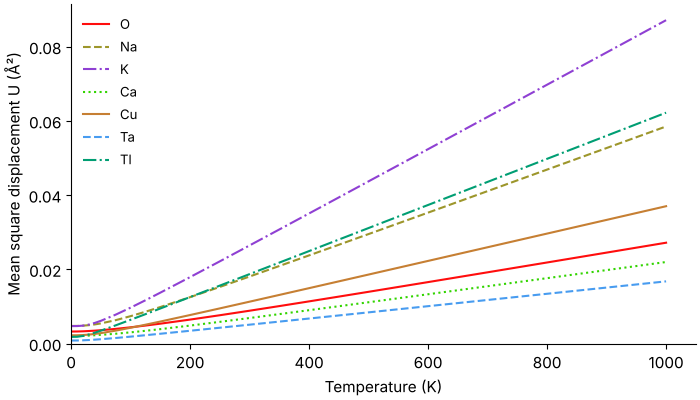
The harmonic mean square displacement along one direction in S2, averaged over directions and over each element's atoms. What remains at 0 K is zero-point motion.

#### The strongest X-ray line, worked through

For 1 3 −2, d = 3.2607 Å, so 2θ = 27.33° and sin θ/λ = 0.1533 per Å. Each element's sum is over its atoms in the calculated cell of 42, and holds their phases and thermal factors.

| Element | f (electrons) | Sum, real part | Imaginary part |
| --- | --- | --- | --- |
| O | 6.42 | −0.207 | −0.912 |
| Na | 8.97 | −0.855 | −0.440 |
| K | 15.14 | 0.145 | 1.938 |
| Ca | 15.62 | 0.539 | 5.764 |
| Cu | 25.24 | −0.250 | −0.943 |
| Ta | 64.96 | 0.506 | 5.502 |
| Tl | 72.63 | 1.170 | 1.488 |

Adding f times each sum gives |F| = 562.8 electrons. The line's strength is |F|² times the number of equivalent reflections, 4, times the Lorentz and polarisation factor (1 + cos²2θ)/(sin²θ·cos θ) = 33.0. Neutrons have the same form without the factor 1 + cos²2θ.

#### Lines

From 2θ = 3.1° to 70°, 136 distinct reflections reach 1% of the strongest for X-rays or for neutrons. Reflections that overlap are listed apart.

| h k l | d (Å) | 2θ (°) | Equivalents | X-ray F (electrons) | X-ray strength (strongest = 100) | Neutron F (fm) | Neutron strength (strongest = 100) |
| --- | --- | --- | --- | --- | --- | --- | --- |
| 1 1 0 | 8.5755 | 10.31 | 4 | 69.2 | 11.2 | 9.1 | 3.6 |
| 0 2 0 | 8.1393 | 10.86 | 2 | 201.0 | 42.6 | 59.9 | 69.6 |
| 0 0 1 | 7.4558 | 11.86 | 2 | 69.9 | 4.3 | 10.6 | 1.8 |
| 1 1 −1 | 6.9434 | 12.74 | 4 | 51.7 | 4.1 | 1.5 | 0.1 |
| 0 2 1 | 5.4978 | 16.11 | 4 | 70.7 | 4.7 | 10.5 | 1.9 |
| 2 0 −1 | 5.3002 | 16.71 | 2 | 368.6 | 59.6 | 45.3 | 17.0 |
| 2 0 0 | 5.0444 | 17.57 | 2 | 104.4 | 4.3 | 8.2 | 0.5 |
| 1 1 1 | 4.8545 | 18.26 | 4 | 265.1 | 51.4 | 39.3 | 21.5 |
| 1 3 0 | 4.7789 | 18.55 | 4 | 74.5 | 3.9 | 9.6 | 1.2 |
| 2 2 −1 | 4.4415 | 19.97 | 4 | 240.4 | 35.2 | 16.3 | 3.1 |
| 1 3 −1 | 4.4311 | 20.02 | 4 | 50.9 | 1.6 | 1.4 | 0.0 |
| 2 2 0 | 4.2877 | 20.70 | 4 | 91.9 | 4.8 | 7.4 | 0.6 |
| 0 4 0 | 4.0697 | 21.82 | 2 | 168.1 | 7.2 | 16.7 | 1.4 |
| 1 1 −2 | 3.9570 | 22.45 | 4 | 141.2 | 9.5 | 57.2 | 30.4 |
| 1 3 1 | 3.7108 | 23.96 | 4 | 231.7 | 22.4 | 18.3 | 2.8 |
| 0 4 1 | 3.5722 | 24.91 | 4 | 81.7 | 2.6 | 13.1 | 1.3 |
| 2 0 1 | 3.5583 | 25.00 | 2 | 90.5 | 1.6 | 19.2 | 1.4 |
| 0 2 2 | 3.3893 | 26.27 | 4 | 78.3 | 2.1 | 8.5 | 0.5 |
| 3 1 0 | 3.2934 | 27.05 | 4 | 240.2 | 18.6 | 7.7 | 0.4 |
| 1 3 −2 | 3.2607 | 27.33 | 4 | 562.8 | 100.0 | 71.9 | 33.0 |
| 2 2 1 | 3.2604 | 27.33 | 4 | 103.2 | 3.4 | 21.3 | 2.9 |
| 2 4 −1 | 3.2279 | 27.61 | 4 | 93.6 | 2.7 | 7.4 | 0.3 |
| 3 1 −2 | 3.1769 | 28.06 | 4 | 172.8 | 8.9 | 30.1 | 5.5 |
| 2 4 0 | 3.1674 | 28.15 | 4 | 97.7 | 2.8 | 9.3 | 0.5 |
| 1 5 0 | 3.0984 | 28.79 | 4 | 68.0 | 1.3 | 10.0 | 0.6 |
| 1 1 2 | 3.0536 | 29.22 | 4 | 117.9 | 3.8 | 23.5 | 3.1 |
| 3 3 0 | 2.8585 | 31.27 | 4 | 376.9 | 33.6 | 69.5 | 23.9 |
| 3 3 −2 | 2.7813 | 32.16 | 4 | 173.3 | 6.7 | 30.8 | 4.5 |
| 4 0 −1 | 2.7545 | 32.48 | 2 | 136.8 | 2.0 | 24.5 | 1.4 |
| 1 5 1 | 2.7420 | 32.63 | 4 | 355.1 | 27.2 | 16.7 | 1.3 |
| 0 6 0 | 2.7131 | 32.99 | 2 | 469.0 | 23.2 | 17.3 | 0.7 |
| 2 0 −3 | 2.7103 | 33.02 | 2 | 115.9 | 1.4 | 16.0 | 0.6 |
| 1 3 2 | 2.6974 | 33.19 | 4 | 122.3 | 3.1 | 24.1 | 2.6 |
| 2 4 1 | 2.6788 | 33.42 | 4 | 83.9 | 1.4 | 18.5 | 1.5 |
| 4 0 −2 | 2.6501 | 33.80 | 2 | 217.9 | 4.7 | 71.5 | 10.9 |
| 3 1 1 | 2.6470 | 33.84 | 4 | 71.7 | 1.0 | 5.2 | 0.1 |
| 4 2 −1 | 2.6091 | 34.34 | 4 | 142.5 | 3.9 | 22.2 | 2.1 |
| 2 2 −3 | 2.5715 | 34.86 | 4 | 107.2 | 2.1 | 14.6 | 0.9 |
| 1 5 −2 | 2.5447 | 35.24 | 4 | 184.1 | 6.2 | 70.7 | 19.8 |
| 2 0 2 | 2.5430 | 35.27 | 2 | 301.5 | 8.3 | 61.2 | 7.4 |
| 3 1 −3 | 2.5279 | 35.48 | 4 | 118.7 | 2.5 | 18.9 | 1.4 |
| 4 2 −2 | 2.5199 | 35.60 | 4 | 372.0 | 24.7 | 14.8 | 0.8 |
| 0 0 3 | 2.4853 | 36.11 | 2 | 185.3 | 3.0 | 14.1 | 0.4 |
| 2 2 2 | 2.4273 | 37.01 | 4 | 328.9 | 17.8 | 14.6 | 0.8 |
| 2 6 −1 | 2.4151 | 37.20 | 4 | 201.3 | 6.6 | 6.6 | 0.2 |
| 0 2 3 | 2.3769 | 37.82 | 4 | 288.1 | 13.0 | 2.0 | 0.0 |
| 3 5 0 | 2.3391 | 38.45 | 4 | 561.4 | 47.5 | 172.0 | 100.0 |
| 3 3 −3 | 2.3145 | 38.88 | 4 | 320.6 | 15.1 | 21.3 | 1.5 |
| 3 5 −2 | 2.2963 | 39.20 | 4 | 145.8 | 3.1 | 29.4 | 2.8 |
| 4 4 −1 | 2.2811 | 39.47 | 4 | 118.8 | 2.0 | 20.7 | 1.4 |
| 2 4 −3 | 2.2558 | 39.93 | 4 | 106.9 | 1.6 | 13.8 | 0.6 |
| 1 5 2 | 2.2484 | 40.07 | 4 | 99.7 | 1.4 | 22.2 | 1.5 |
| 4 4 −2 | 2.2208 | 40.59 | 4 | 126.1 | 2.1 | 14.6 | 0.7 |
| 5 1 −1 | 2.1660 | 41.66 | 4 | 114.6 | 1.7 | 45.2 | 6.0 |
| 2 6 1 | 2.1575 | 41.84 | 4 | 85.3 | 0.9 | 21.5 | 1.3 |
| 2 4 2 | 2.1566 | 41.86 | 4 | 138.3 | 2.4 | 25.0 | 1.8 |
| 4 0 1 | 2.1390 | 42.22 | 2 | 319.2 | 6.2 | 34.1 | 1.7 |
| 0 4 3 | 2.1210 | 42.59 | 4 | 128.2 | 2.0 | 45.3 | 5.8 |
| 1 7 1 | 2.1149 | 42.72 | 4 | 116.9 | 1.6 | 16.7 | 0.8 |
| 4 2 1 | 2.0687 | 43.72 | 4 | 103.2 | 1.2 | 2.5 | 0.0 |
| 2 0 −4 | 2.0397 | 44.38 | 2 | 616.7 | 20.8 | 210.5 | 58.1 |
| 0 8 0 | 2.0348 | 44.49 | 2 | 192.0 | 2.0 | 20.1 | 0.5 |
| 5 3 −1 | 2.0272 | 44.67 | 4 | 317.4 | 10.9 | 23.4 | 1.4 |
| 1 7 −2 | 2.0203 | 44.83 | 4 | 167.7 | 3.0 | 40.1 | 4.1 |
| 3 5 −3 | 2.0119 | 45.02 | 4 | 201.3 | 4.3 | 26.1 | 1.7 |
| 5 1 0 | 2.0024 | 45.25 | 4 | 104.7 | 1.1 | 13.7 | 0.5 |
| 2 2 −4 | 1.9785 | 45.83 | 4 | 261.0 | 6.9 | 73.1 | 13.2 |
| 1 1 −4 | 1.9686 | 46.07 | 4 | 105.1 | 1.1 | 16.3 | 0.7 |
| 4 6 −1 | 1.9329 | 46.97 | 4 | 126.9 | 1.6 | 21.0 | 1.0 |
| 3 7 0 | 1.9127 | 47.50 | 4 | 112.6 | 1.2 | 72.1 | 12.1 |
| 2 8 −1 | 1.8996 | 47.84 | 4 | 263.8 | 6.4 | 4.4 | 0.0 |
| 4 6 −2 | 1.8958 | 47.95 | 4 | 261.4 | 6.3 | 104.1 | 24.9 |
| 4 4 1 | 1.8934 | 48.01 | 4 | 142.1 | 1.8 | 60.5 | 8.4 |
| 3 7 −2 | 1.8891 | 48.13 | 4 | 159.3 | 2.3 | 32.9 | 2.5 |
| 1 7 2 | 1.8622 | 48.87 | 4 | 106.6 | 1.0 | 27.1 | 1.6 |
| 2 6 2 | 1.8554 | 49.06 | 4 | 324.5 | 9.2 | 108.1 | 25.8 |
| 2 4 −4 | 1.8235 | 49.98 | 4 | 117.7 | 1.2 | 21.6 | 1.0 |
| 5 5 −1 | 1.8145 | 50.24 | 4 | 254.9 | 5.4 | 72.4 | 11.1 |
| 5 1 −4 | 1.7669 | 51.69 | 4 | 172.4 | 2.3 | 15.3 | 0.5 |
| 6 0 −3 | 1.7667 | 51.70 | 2 | 221.7 | 1.9 | 58.2 | 3.4 |
| 2 8 1 | 1.7664 | 51.71 | 4 | 83.5 | 0.5 | 23.2 | 1.1 |
| 6 2 −3 | 1.7265 | 52.99 | 4 | 166.7 | 2.0 | 20.1 | 0.8 |
| 3 7 −3 | 1.7210 | 53.18 | 4 | 176.3 | 2.3 | 19.5 | 0.7 |
| 1 9 1 | 1.7042 | 53.75 | 4 | 97.2 | 0.7 | 43.7 | 3.6 |
| 1 1 4 | 1.7030 | 53.79 | 4 | 133.4 | 1.3 | 17.2 | 0.6 |
| 5 3 −4 | 1.6891 | 54.26 | 4 | 330.7 | 7.6 | 67.1 | 8.4 |
| 3 1 3 | 1.6862 | 54.37 | 4 | 63.1 | 0.3 | 65.0 | 7.9 |
| 6 0 0 | 1.6815 | 54.53 | 2 | 492.4 | 8.3 | 168.0 | 26.2 |
| 4 6 1 | 1.6797 | 54.59 | 4 | 286.0 | 5.6 | 52.9 | 5.2 |
| 1 9 −2 | 1.6535 | 55.53 | 4 | 278.6 | 5.1 | 49.5 | 4.4 |
| 6 2 0 | 1.6467 | 55.78 | 4 | 275.2 | 4.9 | 89.7 | 14.4 |
| 4 8 −1 | 1.6367 | 56.15 | 4 | 118.3 | 0.9 | 24.8 | 1.1 |
| 1 3 4 | 1.6330 | 56.29 | 4 | 426.1 | 11.6 | 92.4 | 15.0 |
| 2 6 −4 | 1.6304 | 56.39 | 4 | 332.4 | 7.0 | 20.9 | 0.8 |
| 0 10 0 | 1.6279 | 56.48 | 2 | 421.6 | 5.6 | 138.6 | 16.8 |
| 3 3 3 | 1.6182 | 56.85 | 4 | 329.7 | 6.8 | 9.7 | 0.2 |
| 4 8 −2 | 1.6139 | 57.02 | 4 | 488.8 | 14.8 | 121.7 | 25.6 |
| 4 0 −5 | 1.6012 | 57.51 | 2 | 333.8 | 3.4 | 57.1 | 2.8 |
| 3 9 0 | 1.5930 | 57.84 | 4 | 128.5 | 1.0 | 24.8 | 1.0 |
| 5 7 −1 | 1.5926 | 57.85 | 4 | 202.3 | 2.5 | 49.8 | 4.2 |
| 2 8 2 | 1.5888 | 58.00 | 4 | 446.4 | 11.9 | 111.0 | 20.7 |
| 3 9 −2 | 1.5792 | 58.39 | 4 | 117.2 | 0.8 | 27.1 | 1.2 |
| 0 8 3 | 1.5744 | 58.58 | 4 | 329.3 | 6.3 | 11.0 | 0.2 |
| 4 2 −5 | 1.5711 | 58.72 | 4 | 138.0 | 1.1 | 41.2 | 2.8 |
| 7 1 −2 | 1.5708 | 58.73 | 4 | 148.7 | 1.3 | 49.9 | 4.1 |
| 1 1 −5 | 1.5634 | 59.04 | 4 | 212.6 | 2.6 | 50.4 | 4.2 |
| 5 5 −4 | 1.5601 | 59.18 | 4 | 431.7 | 10.6 | 157.2 | 40.3 |
| 2 10 −1 | 1.5561 | 59.34 | 4 | 221.2 | 2.8 | 41.8 | 2.8 |
| 6 4 0 | 1.5540 | 59.43 | 4 | 81.3 | 0.4 | 26.5 | 1.1 |
| 5 1 2 | 1.5253 | 60.66 | 4 | 194.9 | 2.0 | 41.0 | 2.6 |
| 1 5 4 | 1.5155 | 61.10 | 4 | 349.7 | 6.5 | 135.1 | 28.4 |
| 7 3 −2 | 1.5153 | 61.11 | 4 | 346.7 | 6.4 | 43.5 | 2.9 |
| 1 3 −5 | 1.5088 | 61.40 | 4 | 144.1 | 1.1 | 26.6 | 1.1 |
| 3 5 3 | 1.5037 | 61.63 | 4 | 145.2 | 1.1 | 41.7 | 2.7 |
| 4 4 −5 | 1.4901 | 62.26 | 4 | 87.2 | 0.4 | 43.1 | 2.8 |
| 6 6 −3 | 1.4805 | 62.70 | 4 | 205.9 | 2.1 | 48.2 | 3.5 |
| 3 9 −3 | 1.4770 | 62.87 | 4 | 164.0 | 1.3 | 28.8 | 1.2 |
| 5 3 2 | 1.4744 | 62.99 | 4 | 293.2 | 4.3 | 29.0 | 1.3 |
| 4 8 1 | 1.4743 | 63.00 | 4 | 185.2 | 1.7 | 36.3 | 2.0 |
| 2 8 −4 | 1.4406 | 64.65 | 4 | 268.6 | 3.4 | 15.4 | 0.3 |
| 6 6 0 | 1.4292 | 65.23 | 4 | 283.4 | 3.7 | 23.4 | 0.8 |
| 1 11 1 | 1.4209 | 65.65 | 4 | 297.5 | 4.0 | 34.0 | 1.6 |
| 7 5 −2 | 1.4201 | 65.70 | 4 | 254.1 | 2.9 | 16.1 | 0.4 |
| 1 5 −5 | 1.4147 | 65.98 | 4 | 310.2 | 4.3 | 21.5 | 0.6 |
| 5 7 −4 | 1.4122 | 66.11 | 4 | 105.8 | 0.5 | 67.3 | 6.3 |
| 5 9 −1 | 1.3934 | 67.12 | 4 | 163.9 | 1.2 | 34.0 | 1.6 |
| 1 11 −2 | 1.3912 | 67.24 | 4 | 301.2 | 3.9 | 133.7 | 24.2 |
| 4 10 −2 | 1.3871 | 67.47 | 4 | 79.9 | 0.3 | 49.6 | 3.3 |
| 5 5 2 | 1.3863 | 67.51 | 4 | 306.5 | 4.0 | 5.2 | 0.0 |
| 4 6 −5 | 1.3790 | 67.92 | 4 | 204.9 | 1.8 | 9.6 | 0.1 |
| 1 7 4 | 1.3789 | 67.92 | 4 | 193.7 | 1.6 | 87.2 | 10.2 |
| 2 10 2 | 1.3710 | 68.37 | 4 | 150.1 | 0.9 | 38.8 | 2.0 |
| 3 7 3 | 1.3699 | 68.43 | 4 | 205.9 | 1.8 | 33.3 | 1.5 |
| 0 10 3 | 1.3617 | 68.90 | 4 | 113.7 | 0.5 | 31.9 | 1.3 |
| 3 1 −6 | 1.3551 | 69.28 | 4 | 172.1 | 1.2 | 59.1 | 4.5 |
| 3 11 0 | 1.3545 | 69.32 | 4 | 333.0 | 4.5 | 14.0 | 0.3 |

### Limits

As a test, six supercells were drawn from the harmonic phonons' own distribution of displacements, with zero-point motion. This is the rms force that the harmonic constants miss in them, as a share of the whole, at the first of 100, 300 and 600 K where it passes 40%. The test's supercell is smaller than the phonons', and has harmonic constants of its own. A large share need not shift an element's mean frequency much.

| T (K) | All atoms of S2 | O | Na | K | Ca | Cu | Ta | Tl |
| --- | --- | --- | --- | --- | --- | --- | --- | --- |
| 300 | 21% | 20% | 31% | 34% | 23% | 31% | 20% | 43% |

Texture, absorption, anomalous scattering and diffuse scattering are left out. With the force constants interpolated between the supercell's own wave vectors, S2 has imaginary modes down to 0.22i THz, which are left out of any sum that meets them. At q = (−2/11, 0, 1/11) in the conventional cell's reciprocal axes, interpolation gives 0.22i THz, and a supercell that holds that wave vector gives 0.23 THz. So that mode is an artefact of the interpolation. For Tl in S2 43% of the rms force isn't harmonic at 300 K, so that element's motion is rough from there. No separate long-range electric term is added to the phonons, so the splitting of longitudinal from transverse optical modes is missing at Γ and rough near it.

## Local structure and the atoms' vibrations of polymorph S2

The phonons here are calculated in the learned interatomic potential that was used for the structure search.

Total scattering and X-ray absorption fine structure see distances between atoms, blurred by vibration. Neighbours tend to move together, so the blur is less than their separate motions would give. For two atoms joined by the unit vector d, the mean square relative displacement is σ² = d·U₁·d + d·U₂·d − 2⟨(d·u₁)(d·u₂)⟩, where U is an atom's own mean square displacement and the last term is summed over all the phonons with their phases.

### Polymorph S2

The phonons are the learned potential's, from a supercell of 2562 atoms and a mesh of 8×8×8 wave vectors. Distances are those of its static structure, with no thermal expansion.

#### Near contacts

Each row is a set of contacts that symmetry makes equal, in the first shell of its two elements. Two elements are listed if their shortest distance is within 1.25 times the larger of their nearest-neighbour distances. A shell ends at the widest gap in their distances that begins within 1.35 times the shortest. σ² is in Å². The last column is the share of the two atoms' separate motion at 300 K that their moving together removes.

| Pair | Length (Å) | In the primitive cell | σ² at 20 K | σ² at 100 K | σ² at 200 K | σ² at 300 K | σ² at 450 K | σ² at 600 K | Correlation |
| --- | --- | --- | --- | --- | --- | --- | --- | --- | --- |
| Na–O | 2.277 | 2 | 0.0055 | 0.0059 | 0.0076 | 0.0098 | 0.0136 | 0.0176 | 54% |
| Na–O | 2.390 | 2 | 0.0068 | 0.0080 | 0.0113 | 0.0154 | 0.0220 | 0.0288 | 37% |
| K–O | 2.647 | 2 | 0.0060 | 0.0070 | 0.0102 | 0.0139 | 0.0200 | 0.0262 | 47% |
| K–O | 2.735 | 2 | 0.0069 | 0.0086 | 0.0130 | 0.0182 | 0.0263 | 0.0347 | 38% |
| K–O | 2.770 | 2 | 0.0070 | 0.0089 | 0.0137 | 0.0193 | 0.0280 | 0.0369 | 30% |
| K–O | 2.823 | 2 | 0.0070 | 0.0100 | 0.0162 | 0.0230 | 0.0336 | 0.0444 | 22% |
| Ca–O | 2.268 | 2 | 0.0037 | 0.0038 | 0.0045 | 0.0055 | 0.0074 | 0.0094 | 64% |
| Ca–O | 2.271 | 2 | 0.0035 | 0.0037 | 0.0043 | 0.0052 | 0.0070 | 0.0088 | 64% |
| Ca–O | 2.277 | 2 | 0.0038 | 0.0039 | 0.0046 | 0.0057 | 0.0076 | 0.0097 | 64% |
| Ca–O | 2.280 | 2 | 0.0037 | 0.0038 | 0.0045 | 0.0055 | 0.0073 | 0.0093 | 62% |
| Ca–O | 2.287 | 2 | 0.0034 | 0.0035 | 0.0042 | 0.0052 | 0.0069 | 0.0088 | 54% |
| Ca–O | 2.289 | 2 | 0.0034 | 0.0035 | 0.0042 | 0.0052 | 0.0070 | 0.0089 | 54% |
| Ca–O | 2.293 | 2 | 0.0034 | 0.0036 | 0.0043 | 0.0054 | 0.0072 | 0.0092 | 54% |
| Ca–O | 2.293 | 2 | 0.0034 | 0.0036 | 0.0044 | 0.0054 | 0.0073 | 0.0093 | 54% |
| Ca–O | 2.301 | 2 | 0.0035 | 0.0037 | 0.0044 | 0.0055 | 0.0074 | 0.0094 | 53% |
| Ca–O | 2.302 | 2 | 0.0035 | 0.0037 | 0.0044 | 0.0055 | 0.0075 | 0.0095 | 54% |
| Ca–O | 2.318 | 2 | 0.0040 | 0.0042 | 0.0050 | 0.0063 | 0.0086 | 0.0110 | 59% |
| Ca–O | 2.322 | 2 | 0.0040 | 0.0042 | 0.0050 | 0.0063 | 0.0085 | 0.0110 | 58% |
| Ca–O | 2.377 | 2 | 0.0045 | 0.0048 | 0.0060 | 0.0077 | 0.0106 | 0.0137 | 52% |
| Ca–O | 2.412 | 2 | 0.0048 | 0.0051 | 0.0065 | 0.0085 | 0.0118 | 0.0153 | 46% |
| Ca–O | 2.416 | 2 | 0.0048 | 0.0051 | 0.0066 | 0.0086 | 0.0120 | 0.0155 | 49% |
| Ca–O | 2.422 | 2 | 0.0050 | 0.0055 | 0.0072 | 0.0094 | 0.0132 | 0.0172 | 46% |
| Ca–O | 2.426 | 2 | 0.0050 | 0.0055 | 0.0072 | 0.0095 | 0.0133 | 0.0173 | 46% |
| Ca–O | 2.427 | 2 | 0.0050 | 0.0055 | 0.0072 | 0.0094 | 0.0132 | 0.0172 | 48% |
| Cu–O | 1.792 | 2 | 0.0019 | 0.0020 | 0.0021 | 0.0023 | 0.0027 | 0.0033 | 82% |
| Ta–O | 1.864 | 2 | 0.0017 | 0.0017 | 0.0018 | 0.0019 | 0.0023 | 0.0027 | 85% |
| Ta–O | 1.870 | 2 | 0.0017 | 0.0017 | 0.0017 | 0.0019 | 0.0022 | 0.0026 | 84% |
| Ta–O | 1.870 | 2 | 0.0017 | 0.0018 | 0.0018 | 0.0020 | 0.0024 | 0.0029 | 84% |
| Ta–O | 1.874 | 2 | 0.0017 | 0.0017 | 0.0018 | 0.0019 | 0.0023 | 0.0027 | 84% |
| Ta–O | 1.888 | 2 | 0.0018 | 0.0018 | 0.0019 | 0.0021 | 0.0026 | 0.0031 | 82% |
| Ta–O | 1.934 | 2 | 0.0019 | 0.0019 | 0.0020 | 0.0023 | 0.0028 | 0.0034 | 81% |
| Ta–O | 1.959 | 2 | 0.0019 | 0.0020 | 0.0021 | 0.0024 | 0.0030 | 0.0037 | 77% |
| Ta–O | 1.960 | 2 | 0.0020 | 0.0020 | 0.0022 | 0.0025 | 0.0031 | 0.0039 | 75% |
| Ta–O | 1.962 | 2 | 0.0019 | 0.0020 | 0.0022 | 0.0025 | 0.0031 | 0.0038 | 76% |
| Ta–O | 1.964 | 2 | 0.0020 | 0.0020 | 0.0022 | 0.0025 | 0.0032 | 0.0039 | 74% |
| Ta–O | 1.994 | 2 | 0.0021 | 0.0021 | 0.0024 | 0.0028 | 0.0035 | 0.0043 | 72% |
| Ta–O | 2.006 | 2 | 0.0021 | 0.0022 | 0.0024 | 0.0028 | 0.0035 | 0.0044 | 73% |
| Ta–O | 2.107 | 2 | 0.0027 | 0.0029 | 0.0034 | 0.0042 | 0.0056 | 0.0071 | 66% |
| Ta–O | 2.175 | 2 | 0.0031 | 0.0034 | 0.0043 | 0.0054 | 0.0075 | 0.0096 | 57% |
| Ta–O | 2.204 | 2 | 0.0032 | 0.0034 | 0.0043 | 0.0055 | 0.0075 | 0.0097 | 61% |
| Ta–O | 2.210 | 2 | 0.0032 | 0.0035 | 0.0044 | 0.0056 | 0.0077 | 0.0100 | 58% |
| Ta–O | 2.217 | 2 | 0.0033 | 0.0037 | 0.0048 | 0.0062 | 0.0086 | 0.0111 | 56% |
| Ta–O | 2.227 | 2 | 0.0034 | 0.0036 | 0.0046 | 0.0060 | 0.0083 | 0.0107 | 55% |
| Tl–O | 2.509 | 2 | 0.0044 | 0.0065 | 0.0101 | 0.0142 | 0.0206 | 0.0271 | 47% |
| Tl–O | 2.536 | 2 | 0.0047 | 0.0069 | 0.0110 | 0.0154 | 0.0224 | 0.0296 | 47% |
| Tl–O | 2.826 | 2 | 0.0061 | 0.0109 | 0.0187 | 0.0270 | 0.0398 | 0.0527 | 15% |
| Tl–Cu | 2.891 | 1 | 0.0034 | 0.0058 | 0.0105 | 0.0154 | 0.0228 | 0.0303 | 50% |
| Tl–Cu | 3.108 | 1 | 0.0043 | 0.0096 | 0.0180 | 0.0267 | 0.0398 | 0.0529 | 24% |

Where a shell is narrow, a measurement sees its thermal σ² and the static variance of its lengths added together. By kind, and split at any gap of over 0.2 Å, these are:

| Pair | Contacts in the primitive cell | Mean length (Å) | Static variance (Å²) | Thermal σ² at 20 K (Å²) | At 300 K | Range of lengths (Å) | Range of σ² at 300 K |
| --- | --- | --- | --- | --- | --- | --- | --- |
| Na–O | 4 | 2.333 | 0.0032 | 0.0061 | 0.0126 | 2.277 to 2.390 | 0.0098 to 0.0154 |
| K–O | 8 | 2.744 | 0.0041 | 0.0067 | 0.0186 | 2.647 to 2.823 | 0.0139 to 0.0230 |
| Ca–O | 36 | 2.332 | 0.0036 | 0.0040 | 0.0067 | 2.268 to 2.427 | 0.0052 to 0.0095 |
| Cu–O | 2 | 1.792 | 0.0000 | 0.0019 | 0.0023 | 1.792 to 1.792 | 0.0023 to 0.0023 |
| Ta–O | 36 | 2.016 | 0.0174 | 0.0023 | 0.0034 | 1.864 to 2.227 | 0.0019 to 0.0062 |
| Tl–O from 2.51 Å | 4 | 2.522 | 0.0002 | 0.0046 | 0.0148 | 2.509 to 2.536 | 0.0142 to 0.0154 |
| Tl–O from 2.83 Å | 2 | 2.826 | 0.0000 | 0.0061 | 0.0270 | 2.826 to 2.826 | 0.0270 to 0.0270 |
| Tl–Cu from 2.89 Å | 1 | 2.891 | 0.0000 | 0.0034 | 0.0154 | 2.891 to 2.891 | 0.0154 to 0.0154 |
| Tl–Cu from 3.11 Å | 1 | 3.108 | 0.0000 | 0.0043 | 0.0267 | 3.108 to 3.108 | 0.0267 to 0.0267 |

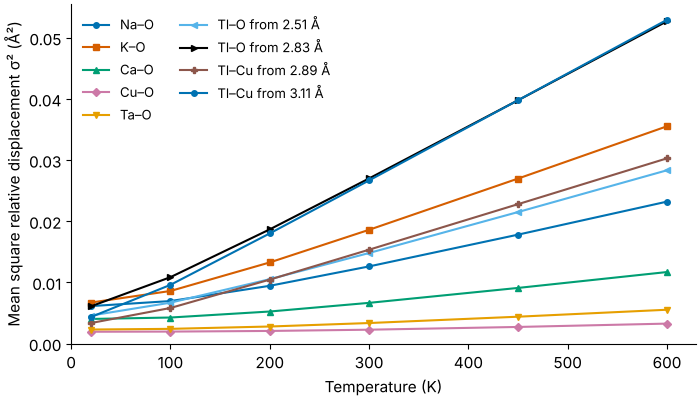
The mean σ² of each kind of near contact in S2. A stiff bond has a small value that rises slowly.

#### Pair distribution

Every pair within 13.5 Å adds a Gaussian of variance σ² at its distance. With ρᵢⱼ(r) the pairs of two elements per Å and per atom, each counted from both of its atoms, ρ the atoms per Å³ and w an element's weight, G(r) = Σ wᵢ·wⱼ·ρᵢⱼ(r)/(⟨w⟩²·r) − 4πr·ρ. Here ρ = 1/15.914. For X-rays w is taken as the atomic number, and for neutrons it is the natural element's scattering length in pymatgen's table. At 300 K, in 1/Å²:

| r (Å) | X-rays | neutrons |
| --- | --- | --- |
| 1.20 | −0.95 | −0.95 |
| 1.30 | −1.03 | −1.03 |
| 1.40 | −1.11 | −1.11 |
| 1.50 | −1.18 | −1.18 |
| 1.60 | −1.26 | −1.26 |
| 1.70 | −1.31 | −1.25 |
| 1.80 | −0.56 | −0.08 |
| 1.90 | 1.72 | 2.13 |
| 2.00 | 0.68 | 0.96 |
| 2.10 | −0.69 | −0.49 |
| 2.20 | −0.03 | 0.93 |
| 2.30 | −0.28 | 1.52 |
| 2.40 | −1.07 | 0.13 |
| 2.50 | −1.36 | −0.37 |
| 2.60 | −1.56 | −0.64 |
| 2.70 | −1.56 | 0.21 |
| 2.80 | −1.49 | 0.83 |
| 2.90 | −1.60 | −0.01 |
| 3.00 | −1.66 | −0.40 |
| 3.10 | −1.70 | −0.78 |
| 3.20 | −0.40 | −0.88 |
| 3.30 | 6.81 | 0.54 |
| 3.40 | 4.97 | 1.18 |
| 3.50 | 2.25 | 0.87 |
| 3.60 | 0.10 | −0.32 |
| 3.70 | −0.71 | −0.96 |
| 3.80 | −0.55 | −0.11 |
| 3.90 | 0.06 | 1.02 |
| 4.00 | 0.35 | 1.04 |
| 4.10 | 0.13 | 0.14 |
| 4.20 | −1.21 | −0.90 |
| 4.30 | −1.99 | −1.31 |
| 4.40 | −1.97 | −1.16 |
| 4.50 | −1.47 | −0.60 |
| 4.60 | −1.35 | −0.34 |
| 4.70 | −1.17 | −0.33 |
| 4.80 | −0.75 | 0.02 |
| 4.90 | −0.64 | 0.29 |
| 5.00 | −0.89 | −0.26 |
| 5.10 | 0.84 | 0.16 |
| 5.20 | 2.31 | 1.02 |
| 5.30 | 2.54 | 1.71 |
| 5.40 | 3.31 | 2.02 |
| 5.50 | 1.37 | 0.86 |
| 5.60 | −0.92 | −0.54 |
| 5.70 | −1.43 | −1.19 |
| 5.80 | −0.44 | −1.19 |
| 5.90 | 0.04 | −0.95 |
| 6.00 | −1.02 | −0.60 |
| 6.10 | −1.69 | −0.55 |
| 6.20 | −1.90 | −0.86 |
| 6.30 | −1.68 | −1.14 |
| 6.40 | −1.41 | −0.91 |
| 6.50 | −0.32 | 0.53 |
| 6.60 | 1.89 | 1.56 |
| 6.70 | 4.21 | 1.33 |
| 6.80 | 3.00 | 0.65 |
| 6.90 | 1.43 | 0.65 |
| 7.00 | 1.21 | 0.62 |
| 7.10 | 0.92 | −0.14 |
| 7.20 | 0.50 | −0.61 |
| 7.30 | −0.79 | −1.20 |
| 7.40 | −2.35 | −1.71 |
| 7.50 | −2.85 | −1.34 |
| 7.60 | −1.94 | −0.25 |
| 7.70 | −0.81 | 0.62 |
| 7.80 | −0.78 | 0.43 |
| 7.90 | 0.18 | −0.10 |
| 8.00 | 2.50 | 0.05 |

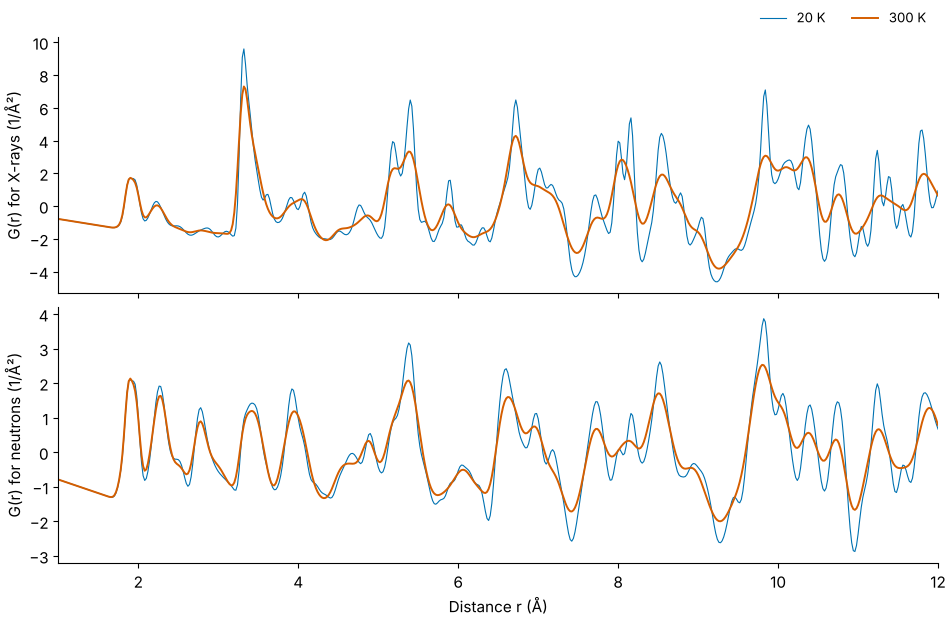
The reduced pair distribution function of S2 at 20 and 300 K, weighted for X-rays and for neutrons. The peaks' widths come from harmonic vibration alone, with no instrument's blur.

#### Kinetic energies and isotopes

An atom's kinetic energy K is half of its share of every mode's energy, and its mean force constant is its mass times its mean square angular frequency. K exceeds the classical 3kT/2 by an amount that, when hot, goes as the force constant over the mass, so among one element's sites the stiffest draws the heavy isotopes most. Modes too soft to count elsewhere are given their classical energy here. For a nominal isotope one unit heavier than the element's mean mass m, whether or not it has one, ln β = (K/kT − 3/2)/(m + 1), to first order in the mass. For the first site below at 300 K that is (52.689/25.852 − 1.5)/(16.00 + 1) = 31.66×10⁻³. Between two phases at equilibrium the difference of their 1000 ln β is the vibrational part of the fractionation, per thousand. In the heaviest elements the nucleus's size matters more.

| Element | Atoms | Nearest neighbour (Å) | K at 20 K (meV) | K at 300 K | K at 600 K | Force constant (N/m) | 1000 ln β at 300 K | At 600 K |
| --- | --- | --- | --- | --- | --- | --- | --- | --- |
| O | 2 | 1.888 | 38.671 | 52.689 | 85.134 | 199 | 31.66 | 8.62 |
| O | 2 | 1.960 | 42.305 | 54.477 | 86.101 | 224 | 35.72 | 9.72 |
| O | 2 | 1.964 | 42.583 | 54.540 | 86.122 | 224 | 35.87 | 9.75 |
| O | 2 | 1.792 | 42.224 | 55.901 | 87.101 | 253 | 38.96 | 10.86 |
| O | 2 | 1.994 | 42.381 | 54.265 | 85.939 | 219 | 35.24 | 9.54 |
| O | 2 | 1.962 | 42.677 | 54.666 | 86.198 | 226 | 36.15 | 9.83 |
| O | 2 | 1.864 | 39.751 | 53.835 | 85.855 | 219 | 34.26 | 9.44 |
| O | 2 | 1.870 | 40.497 | 54.169 | 86.021 | 223 | 35.02 | 9.63 |
| O | 2 | 1.874 | 39.167 | 53.330 | 85.545 | 210 | 33.11 | 9.09 |
| O | 2 | 1.959 | 42.603 | 54.648 | 86.195 | 226 | 36.11 | 9.83 |
| O | 2 | 2.006 | 43.717 | 55.114 | 86.414 | 232 | 37.17 | 10.08 |
| O | 2 | 1.870 | 38.789 | 53.259 | 85.512 | 209 | 32.95 | 9.05 |
| Na | 1 | 2.277 | 17.837 | 41.930 | 79.166 | 59 | 5.08 | 1.30 |
| K | 1 | 2.735 | 10.034 | 39.787 | 78.066 | 32 | 0.97 | 0.25 |
| K | 1 | 2.647 | 10.520 | 39.897 | 78.121 | 35 | 1.08 | 0.27 |
| Ca | 2 | 2.268 | 22.939 | 43.677 | 80.078 | 162 | 4.61 | 1.19 |
| Ca | 2 | 2.271 | 23.649 | 43.981 | 80.239 | 172 | 4.90 | 1.26 |
| Ca | 2 | 2.277 | 22.902 | 43.647 | 80.061 | 161 | 4.58 | 1.18 |
| Cu | 1 | 1.792 | 16.883 | 42.658 | 79.647 | 217 | 2.33 | 0.63 |
| Ta | 2 | 1.870 | 17.103 | 42.693 | 79.646 | 615 | 0.83 | 0.22 |
| Ta | 2 | 1.888 | 16.982 | 42.437 | 79.489 | 566 | 0.78 | 0.21 |
| Ta | 2 | 1.864 | 16.985 | 42.654 | 79.626 | 609 | 0.82 | 0.22 |
| Tl | 1 | 2.509 | 5.618 | 39.111 | 77.724 | 55 | 0.06 | 0.02 |
| Tl | 1 | 2.536 | 5.139 | 39.046 | 77.692 | 44 | 0.05 | 0.01 |

### Limits

As a test, six supercells were drawn from the harmonic phonons' own distribution of displacements, with zero-point motion. This is the rms force that the harmonic constants miss in them, as a share of the whole, at the first of 100, 300 and 600 K where it passes 40%. The test's supercell is smaller than the phonons', and has harmonic constants of its own. A large share need not shift an element's mean frequency much.

| T (K) | All atoms of S2 | O | Na | K | Ca | Cu | Ta | Tl |
| --- | --- | --- | --- | --- | --- | --- | --- | --- |
| 300 | 21% | 20% | 31% | 34% | 23% | 31% | 20% | 43% |

The motion is harmonic, so the peaks are symmetric. These values have no error bar of their own. With the force constants interpolated between the supercell's own wave vectors, S2 has imaginary modes down to 0.22i THz, which are left out of any sum that meets them. At q = (−2/11, 0, 1/11) in the conventional cell's reciprocal axes, interpolation gives 0.22i THz, and a supercell that holds that wave vector gives 0.23 THz. So that mode is an artefact of the interpolation. For Tl in S2 43% of the rms force isn't harmonic at 300 K, so that element's motion is rough from there. No separate long-range electric term is added to the phonons, so the splitting of longitudinal from transverse optical modes is missing at Γ and rough near it.

## Optical properties of K2NaCa6Ta6Tl2CuO24 in polymorph S2

It is one ordered structure, in space group Cm.

#### Set-up

The cell has 42 atoms, and these vectors in Å, which fix the axes x, y and z and all fractional coordinates: a₁ = (-3.3272, 0.0000, 7.4275); a₂ = (5.5047, -8.1198, 0.0080); a₃ = (5.5047, 8.1198, 0.0080). The ground state is that of r²SCAN+rVV10 in VASP, at 600 eV on a 3×2×2 mesh, with 348 valence electrons.

```
       N       E                     dE             d eps       ncg     rms          rms(c)
DAV:   1    -0.771551318887E+03   -0.77155E+03   -0.22962E+01  3512   0.338E+01    0.835E+01
DAV:   2    -0.769926031716E+03    0.16253E+01   -0.17618E+01  3456   0.356E+01    0.567E+01
DAV:   3    -0.770819949262E+03   -0.89392E+00   -0.11917E+01  3304   0.198E+01    0.323E+01
DAV:   4    -0.769438299301E+03    0.13816E+01   -0.51214E+00  3328   0.263E+01    0.573E+00
DAV:   5    -0.769603160505E+03   -0.16486E+00   -0.17158E+00  4224   0.366E+00    0.879E+00
DAV:   6    -0.769586239588E+03    0.16921E-01   -0.10466E-01  4080   0.138E+00    0.549E+00
DAV:   7    -0.769580965916E+03    0.52737E-02   -0.37852E-02  4400   0.103E+00    0.148E+00
DAV:   8    -0.769577640938E+03    0.33250E-02   -0.90022E-03  3472   0.659E-01    0.129E+00
DAV:   9    -0.769577604659E+03    0.36278E-04   -0.66130E-03  4128   0.266E-01    0.277E-01
DAV:  10    -0.769577661675E+03   -0.57015E-04   -0.43860E-04  3536   0.112E-01    0.350E-01
DAV:  11    -0.769577656403E+03    0.52721E-05   -0.20829E-04  2896   0.781E-02    0.225E-01
DAV:  12    -0.769577662273E+03   -0.58701E-05   -0.75597E-05  2824   0.343E-02
   1 F= -.76957766E+03 E0= -.76957766E+03  d E =-.831497E-18
```

Its density was then held while many empty bands were found on other meshes. ε₂ is the sum of the squared dipoles of all the vertical transitions at each energy, integrated by tetrahedra, and ε₁ follows from it by the Kramers–Kronig relation. This treats electrons and holes as independent, so it has no excitons, no local fields and no transitions that need a phonon. These are the optical run's main settings.

```
ENCUT = 600
NBANDS = 367
ISMEAR = -5
SIGMA = 0.03
METAGGA = R2SCAN
LUSE_VDW = True
BPARAM = 11.95
CPARAM = 0.0093
ICHARG = 11
LOPTICS = True
OMEGAMAX = 120
NEDOS = 12001
CSHIFT = 1e-06
```

#### Convergence

On the 3×2×2 mesh VASP's real part begins with the static tensor:

```
  frequency dependent      REAL DIELECTRIC FUNCTION (independent particle, no local field effects) density-density
     E(ev)        X           Y           Z          XY          YZ          ZX
    0.000000    3.969904    3.819375    3.689417    0.000000   -0.000000   -0.083303
```

On the 4×3×3 mesh VASP's real part begins with the static tensor:

```
  frequency dependent      REAL DIELECTRIC FUNCTION (independent particle, no local field effects) density-density
     E(ev)        X           Y           Z          XY          YZ          ZX
    0.000000    3.942092    3.797781    3.660232    0.000000   -0.000000   -0.084094
```

| Mesh | Distinct points | Bands | Complete to (eV) | Least direct gap (eV) | ε₁(0) along x | Along y | Along z | Mean |
| --- | --- | --- | --- | --- | --- | --- | --- | --- |
| 3×2×2 | 6 | 368 | 22.47 | 3.387 | 3.970 | 3.819 | 3.689 | 3.826 |
| 4×3×3 | 14 | 368 | 22.45 | 3.395 | 3.942 | 3.798 | 3.660 | 3.800 |

A run is complete up to its top band's lowest level, measured from the valence top. VASP rounds the number of bands up to suit its processors, so two meshes can have unlike numbers. The finer mesh is the one used from here on. As a check, the static limit was also summed directly from the dipoles at the mesh's points, as ε = 1 + (8π e²/V) Σ w r²/ΔE, where r² is the squared dipole as a mean over x, y and z, with e² = 14.400 eV Å, V = 664.41 Å³ and w each point's weight with its spins. That gives 3.795, against 3.800 from VASP. Up to 20 eV, where both runs are complete, this sum is 3.547 on the coarser mesh and 3.546 on the finer. The table shows how this sum and the oscillator strengths build up with the transitions' energy.

| Up to (eV) | ε₁(0) so far | Electrons' worth of strength |
| --- | --- | --- |
| 4 | 1.079 | 0.49 |
| 5 | 1.297 | 2.64 |
| 6 | 1.632 | 7.61 |
| 7 | 2.114 | 17.40 |
| 8 | 2.400 | 25.07 |
| 9 | 2.628 | 33.01 |
| 10 | 2.843 | 42.35 |
| 11 | 3.030 | 52.29 |
| 12 | 3.203 | 63.21 |
| 14 | 3.351 | 74.99 |
| 16 | 3.428 | 83.28 |
| 18 | 3.489 | 91.82 |
| 20 | 3.546 | 101.74 |
| 22 | 3.599 | 113.14 |
| 24 | 3.650 | 125.92 |
| 26 | 3.679 | 134.49 |
| 28 | 3.712 | 146.17 |
| 30 | 3.742 | 158.53 |
| all | 3.795 | 197.88 |

A complete set of bands would give about the cell's 348 electrons, so 150 are missing, all in transitions above 22.45 eV. One electron's strength at the energy ΔE adds (4π e² ħ²/mV)/ΔE² = 2.08 eV²/ΔE² to the static permittivity. So the permittivity here is too low, by at most 150 × 2.08/22.45² = 0.62, and by less as far as those transitions lie higher.

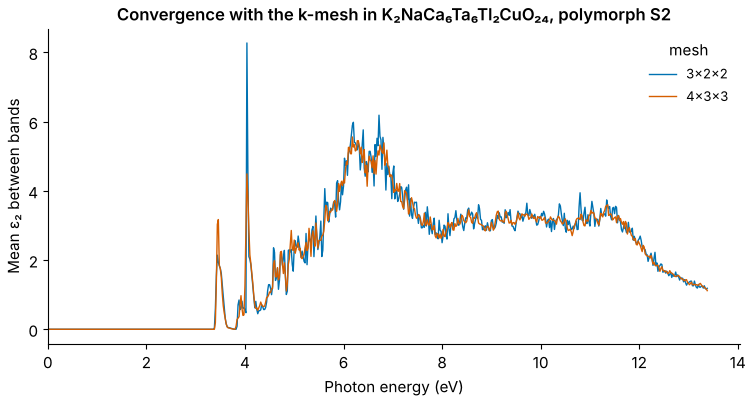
The mean ε₂ of transitions between bands on each k-mesh, as calculated, with no shift and no further smoothing.

#### The gap

The band edges were sought on the finer mesh and in a further run at the held density, at Γ and at the band edges' own points. These are VASP's levels in eV round the gap, where the edges and the least direct gap lie.

```
 k-point     6 :       0.5000    0.3333    0.0000
  band No.  band energies     occupation
    173       2.9339      2.00000
    174       3.0164      2.00000
    175       6.4913      0.00000
    176       6.8369      0.00000
 k-point     1 :       0.0000    0.3333    0.3333
  band No.  band energies     occupation
    173       2.9372      2.00000
    174       3.0103      2.00000
    175       6.4049      0.00000
    176       6.9496      0.00000
```

So r²SCAN+rVV10 has the valence top at (0.5, 0.333, 0) and the conduction bottom at (0, 0.333, 0.333), and its gap is 6.4049 − 3.0164 = 3.388 eV. The least direct gap is 3.395 eV, at (0, 0.333, 0.333).

A semilocal functional tends to make gaps too narrow, so the levels were calculated again in the hybrid HSE06. A gap needs fewer k-points than a spectrum does. It was run at 500 eV on a 2×2×2 mesh, with the band edges' own points added at no weight where the mesh lacks them. r²SCAN was run first with the same settings and no rVV10, to give the starting orbitals and a gap to compare with.

```
 k-point     5 :       0.0000    0.5000    0.5000
  band No.  band energies     occupation
    173       2.9750      2.00000
    174       3.0466      2.00000
    175       6.6040      0.00000
    176       6.9745      0.00000
 k-point     3 :       0.0000    0.5000    0.0000
  band No.  band energies     occupation
    173       2.9653      2.00000
    174       3.0290      2.00000
    175       6.5058      0.00000
    176       6.9975      0.00000
```

Its gap is 6.5058 − 3.0466 = 3.459 eV, and its least direct gap among these few points 3.477 eV. The hybrid then took these settings and cycles.

```
ENCUT = 500
NBANDS = 208
GGA = PE
LHFCALC = True
HFSCREEN = 0.20787
PRECFOCK = Fast
```

```
       N       E                     dE             d eps       ncg     rms          rms(c)
DAV:   1    -0.441691628867E+03   -0.44169E+03   -0.92240E+00  4928   0.133E+01    0.235E+02
DAV:   2    -0.441778905972E+03   -0.87277E-01   -0.10541E+00  5560   0.660E+00    0.240E+02
DAV:   3    -0.441773770471E+03    0.51355E-02   -0.20196E-01  6360   0.191E+00    0.229E+02
DAV:   4    -0.441771989196E+03    0.17813E-02   -0.37438E-02  5312   0.909E-01    0.188E+02
DAV:   5    -0.441773666756E+03   -0.16776E-02   -0.14705E-02  4992   0.411E-01    0.156E+02
DAV:   6    -0.441775593090E+03   -0.19263E-02   -0.36096E-03  2920   0.279E-01    0.122E+02
DAV:   7    -0.441777164266E+03   -0.15712E-02   -0.33743E-03  2920   0.259E-01    0.977E+01
DAV:   8    -0.441778411421E+03   -0.12472E-02   -0.24980E-03  2808   0.259E-01    0.784E+01
DAV:   9    -0.441779308346E+03   -0.89693E-03   -0.16047E-03  2312   0.235E-01    0.617E+01
DAV:  10    -0.441779889552E+03   -0.58121E-03   -0.10347E-03  2000   0.232E-01    0.478E+01
DAV:  11    -0.441780390431E+03   -0.50088E-03   -0.20282E-03  2112   0.219E-01    0.410E+01
DAV:  12    -0.441780733741E+03   -0.34331E-03   -0.74069E-04  1960   0.204E-01
   1 F= -.44178073E+03 E0= -.44178073E+03  d E =-.132167E-31
```

These are its levels at every point that was run.

```
 k-point     1 :       0.0000    0.0000    0.0000
  band No.  band energies     occupation
    173       1.9206      2.00000
    174       2.4708      2.00000
    175       6.9880      0.00000
    176       7.4211      0.00000
 k-point     2 :       0.5000    0.0000    0.0000
  band No.  band energies     occupation
    173       1.9214      2.00000
    174       2.5568      2.00000
    175       7.0387      0.00000
    176       7.2123      0.00000
 k-point     3 :       0.0000    0.5000    0.0000
  band No.  band energies     occupation
    173       1.9114      2.00000
    174       2.5313      2.00000
    175       6.7881      0.00000
    176       7.3917      0.00000
 k-point     4 :       0.5000    0.5000    0.0000
  band No.  band energies     occupation
    173       1.8992      2.00000
    174       2.5599      2.00000
    175       6.8614      0.00000
    176       7.2474      0.00000
 k-point     5 :       0.0000    0.5000    0.5000
  band No.  band energies     occupation
    173       1.9085      2.00000
    174       2.5658      2.00000
    175       6.9175      0.00000
    176       7.3123      0.00000
 k-point     6 :       0.5000    0.5000    0.5000
  band No.  band energies     occupation
    173       1.8896      2.00000
    174       2.5439      2.00000
    175       6.9433      0.00000
    176       7.2499      0.00000
 k-point     7 :      -0.3333    0.3333    0.0000
  band No.  band energies     occupation
    173       1.9025      2.00000
    174       2.5522      2.00000
    175       6.8814      0.00000
    176       7.2737      0.00000
 k-point     8 :       0.0000    0.3333    0.3333
  band No.  band energies     occupation
    173       1.9032      2.00000
    174       2.5512      2.00000
    175       6.8062      0.00000
    176       7.3832      0.00000
```

The valence top lies at (0, 0.5, 0.5) and the conduction bottom at (0, 0.5, 0), so the gap is 6.7881 − 2.5658 = 4.222 eV. Among these points the least direct gap is 4.255 eV, at (0, 0.333, 0.333). At the same settings the hybrid thus changes the gap by +0.763 eV. Those settings, with no rVV10, a lower cutoff and fewer points, take the gap from r²SCAN+rVV10's 3.388 to 3.459 eV, which no error bar here covers. Against the gap of the spectrum's own bands, HSE06's lies 4.2223 − 3.3885 = 0.8338 eV higher. Moving all their empty levels up by that puts their least direct gap at 3.395 + 0.834 = 4.23 eV.

For an error bar both were run again on a 2×1×1 mesh. First r²SCAN, then HSE06:

```
 k-point     2 :       0.5000    0.0000    0.0000
  band No.  band energies     occupation
    173       2.9792      2.00000
    174       3.0396      2.00000
    175       6.7040      0.00000
    176       6.9120      0.00000
 k-point     4 :       0.0000    0.3333    0.3333
  band No.  band energies     occupation
    173       2.9655      2.00000
    174       3.0329      2.00000
    175       6.5133      0.00000
    176       6.9963      0.00000
```

```
 k-point     4 :       0.0000    0.3333    0.3333
  band No.  band energies     occupation
    173       1.9029      2.00000
    174       2.5560      2.00000
    175       6.7960      0.00000
    176       7.3775      0.00000
```

Here the gaps are 6.5133 − 3.0396 = 3.474 eV and 6.7960 − 2.5560 = 4.240 eV, so the hybrid's change is +0.766 eV. HSE06's gaps on the two meshes differ by |4.2223 − 4.2400| = 0.0177 eV.

Heavy atoms' orbitals make up part of the band edges, so r²SCAN was also run with spinors and spin–orbit coupling, self-consistently on a 2×2×2 mesh with the band edges' own points added. Without the coupling it gave edges that are already printed above. These are the edges with it, where each level holds one electron.

```
 k-point     5 :       0.0000    0.5000    0.5000
  band No.  band energies     occupation
    345       2.9600      1.00000
    346       2.9600      1.00000
    347       3.0674      1.00000
    348       3.0674      1.00000
    349       6.4202      0.00000
    350       6.4202      0.00000
    351       6.7982      0.00000
    352       6.7982      0.00000
 k-point     8 :       0.0000    0.3333    0.3333
  band No.  band energies     occupation
    345       2.9487      1.00000
    346       2.9663      1.00000
    347       3.0549      1.00000
    348       3.0612      1.00000
    349       6.3390      0.00000
    350       6.3608      0.00000
    351       6.8328      0.00000
    352       6.8845      0.00000
```

The gap goes from 6.5058 − 3.0466 = 3.459 eV to 6.3390 − 3.0674 = 3.272 eV, a change of -0.188 eV. Added to HSE06's gap, that gives 4.03 eV. The spectrum below leaves the coupling out.

#### Which transitions are allowed

A transition's oscillator strength along an axis is f = ΔE |r|² / (ħ²/2m), with r the dipole between its two states, read from VASP's file WAVEDER. It is added up over degenerate levels, for one spin. ħ²/2m is 3.810 eV Å². Here and below, physical constants are CODATA's. V1 is the highest filled band and C1 the lowest empty one. Here a transition counts as allowed if f reaches 0.05 along some axis, as forbidden if it stays under 0.001, and as weak in between. These are the lowest at the points of the further run, among those from at most the 11 highest filled bands to at most the 7 lowest empty ones, with r²SCAN+rVV10's own energies.

At (0, 0.333, 0.333):

| ΔE (eV) | From | To | r² along x, y, z (Å²) | f along x | f along y | f along z | Kind |
| --- | --- | --- | --- | --- | --- | --- | --- |
| 3.395 | V1 (Cu d 38%, O p 27% and Tl s 20%) | C1 (Tl p 33%, Ta d 22% and O p 17%) | 0.6363, 0.0000, 0.1390 | 0.5669 | 0.0000 | 0.1239 | allowed |
| 3.468 | V2 (Cu d 67% and O p 30%) | C1 (Tl p 33%, Ta d 22% and O p 17%) | 0.0000, 0.0632, 0.0000 | 0.0000 | 0.0575 | 0.0000 | allowed |
| 3.572 | V3 (Cu d 68% and O p 28%) | C1 (Tl p 33%, Ta d 22% and O p 17%) | 0.0000, 0.0075, 0.0000 | 0.0000 | 0.0070 | 0.0000 | weak |
| 3.939 | V1 (Cu d 38%, O p 27% and Tl s 20%) | C2 (Ta d 50%, Tl p 13% and O p 11%) | 0.1646, 0.0000, 0.0569 | 0.1702 | 0.0000 | 0.0588 | allowed |
| 4.012 | V2 (Cu d 67% and O p 30%) | C2 (Ta d 50%, Tl p 13% and O p 11%) | 0.0000, 0.0240, 0.0000 | 0.0000 | 0.0253 | 0.0000 | weak |
| 4.070 | V4 (O p 67% and Tl s 17%) | C1 (Tl p 33%, Ta d 22% and O p 17%) | 0.1241, 0.0000, 0.0032 | 0.1325 | 0.0000 | 0.0035 | allowed |
| 4.117 | V3 (Cu d 68% and O p 28%) | C2 (Ta d 50%, Tl p 13% and O p 11%) | 0.0000, 0.0344, 0.0000 | 0.0000 | 0.0372 | 0.0000 | weak |
| 4.165 | V1 (Cu d 38%, O p 27% and Tl s 20%) | C3 (Ta d 36%, Tl p 18% and O p 12%) | 0.2341, 0.0000, 0.1451 | 0.2560 | 0.0000 | 0.1586 | allowed |
| 4.238 | V2 (Cu d 67% and O p 30%) | C3 (Ta d 36%, Tl p 18% and O p 12%) | 0.0000, 0.0030, 0.0000 | 0.0000 | 0.0034 | 0.0000 | weak |
| 4.252 | V5 (Cu d 46% and O p 41%) | C1 (Tl p 33%, Ta d 22% and O p 17%) | 0.0153, 0.0000, 0.0262 | 0.0170 | 0.0000 | 0.0293 | weak |
| 4.311 | V6 (O p 93%) | C1 (Tl p 33%, Ta d 22% and O p 17%) | 0.0000, 0.0019, 0.0000 | 0.0000 | 0.0021 | 0.0000 | weak |
| 4.315 | V1 (Cu d 38%, O p 27% and Tl s 20%) | C4 (Ta d 48%, Tl p 17% and O p 11%) | 0.0365, 0.0000, 0.0194 | 0.0413 | 0.0000 | 0.0220 | weak |

At (-0.333, 0.333, 0):

| ΔE (eV) | From | To | r² along x, y, z (Å²) | f along x | f along y | f along z | Kind |
| --- | --- | --- | --- | --- | --- | --- | --- |
| 3.465 | V1 (Cu d 39%, O p 28% and Tl s 19%) | C1 (Tl p 37%, Ta d 20% and O p 18%) | 0.5089, 0.0153, 0.0393 | 0.4628 | 0.0139 | 0.0357 | allowed |
| 3.545 | V2 (Cu d 67% and O p 29%) | C1 (Tl p 37%, Ta d 20% and O p 18%) | 0.0191, 0.0621, 0.0014 | 0.0178 | 0.0578 | 0.0013 | allowed |
| 3.649 | V3 (Cu d 68% and O p 28%) | C1 (Tl p 37%, Ta d 20% and O p 18%) | 0.0020, 0.0059, 0.0008 | 0.0019 | 0.0057 | 0.0008 | weak |
| 3.837 | V1 (Cu d 39%, O p 28% and Tl s 19%) | C2 (Ta d 40%, Tl p 14%, O p 12% and Cu d 11%) | 0.0382, 0.0080, 0.0209 | 0.0385 | 0.0081 | 0.0210 | weak |
| 3.917 | V2 (Cu d 67% and O p 29%) | C2 (Ta d 40%, Tl p 14%, O p 12% and Cu d 11%) | 0.0047, 0.0082, 0.0004 | 0.0048 | 0.0084 | 0.0004 | weak |
| 4.021 | V3 (Cu d 68% and O p 28%) | C2 (Ta d 40%, Tl p 14%, O p 12% and Cu d 11%) | 0.0005, 0.0373, 0.0001 | 0.0006 | 0.0394 | 0.0001 | weak |
| 4.033 | V1 (Cu d 39%, O p 28% and Tl s 19%) | C3 (Ta d 28%, Tl p 19% and O p 12%) | 0.5051, 0.0044, 0.1958 | 0.5347 | 0.0046 | 0.2073 | allowed |
| 4.114 | V2 (Cu d 67% and O p 29%) | C3 (Ta d 28%, Tl p 19% and O p 12%) | 0.0079, 0.0039, 0.0037 | 0.0085 | 0.0042 | 0.0040 | weak |
| 4.212 | V4 (O p 67% and Tl s 14%) | C1 (Tl p 37%, Ta d 20% and O p 18%) | 0.0364, 0.0013, 0.0336 | 0.0402 | 0.0014 | 0.0372 | weak |
| 4.218 | V3 (Cu d 68% and O p 28%) | C3 (Ta d 28%, Tl p 19% and O p 12%) | 0.0014, 0.0438, 0.0029 | 0.0015 | 0.0485 | 0.0032 | weak |
| 4.351 | V5 (Cu d 45% and O p 42%) | C1 (Tl p 37%, Ta d 20% and O p 18%) | 0.0193, 0.0195, 0.0139 | 0.0221 | 0.0222 | 0.0159 | weak |
| 4.384 | V6 (O p 89%) | C1 (Tl p 37%, Ta d 20% and O p 18%) | 0.0087, 0.0043, 0.0014 | 0.0100 | 0.0050 | 0.0016 | weak |

At Γ:

| ΔE (eV) | From | To | r² along x, y, z (Å²) | f along x | f along y | f along z | Kind |
| --- | --- | --- | --- | --- | --- | --- | --- |
| 3.613 | V1 (Cu d 66% and O p 31%) | C1 (Tl p 34%, Ta d 19%, O p 17% and Cu d 12%) | 0.0000, 0.0430, 0.0000 | 0.0000 | 0.0408 | 0.0000 | weak |
| 3.618 | V2 (Cu d 44%, O p 23% and Tl s 18%) | C1 (Tl p 34%, Ta d 19%, O p 17% and Cu d 12%) | 0.1275, 0.0000, 0.0594 | 0.1211 | 0.0000 | 0.0564 | allowed |
| 3.751 | V3 (Cu d 69% and O p 26%) | C1 (Tl p 34%, Ta d 19%, O p 17% and Cu d 12%) | 0.0000, 0.0087, 0.0000 | 0.0000 | 0.0085 | 0.0000 | weak |
| 4.063 | V1 (Cu d 66% and O p 31%) | C2 (Ta d 36%, Tl p 22% and O p 15%) | 0.0000, 0.0622, 0.0000 | 0.0000 | 0.0663 | 0.0000 | allowed |
| 4.068 | V2 (Cu d 44%, O p 23% and Tl s 18%) | C2 (Ta d 36%, Tl p 22% and O p 15%) | 0.4629, 0.0000, 0.1723 | 0.4943 | 0.0000 | 0.1840 | allowed |
| 4.154 | V1 (Cu d 66% and O p 31%) | C3 (Ta d 53% and Tl p 18%) | 0.0000, 0.0018, 0.0000 | 0.0000 | 0.0020 | 0.0000 | weak |
| 4.159 | V2 (Cu d 44%, O p 23% and Tl s 18%) | C3 (Ta d 53% and Tl p 18%) | 0.2032, 0.0000, 0.0488 | 0.2218 | 0.0000 | 0.0533 | allowed |
| 4.189 | V4 (O p 69% and Tl s 19%) | C1 (Tl p 34%, Ta d 19%, O p 17% and Cu d 12%) | 0.1154, 0.0000, 0.0033 | 0.1270 | 0.0000 | 0.0037 | allowed |
| 4.200 | V3 (Cu d 69% and O p 26%) | C2 (Ta d 36%, Tl p 22% and O p 15%) | 0.0000, 0.0015, 0.0000 | 0.0000 | 0.0016 | 0.0000 | weak |
| 4.291 | V3 (Cu d 69% and O p 26%) | C3 (Ta d 53% and Tl p 18%) | 0.0000, 0.0472, 0.0000 | 0.0000 | 0.0532 | 0.0000 | allowed |
| 4.306 | V1 (Cu d 66% and O p 31%) | C4 (Ta d 36%, Tl p 12% and O p 11%) | 0.0000, 0.0145, 0.0000 | 0.0000 | 0.0164 | 0.0000 | weak |
| 4.311 | V2 (Cu d 44%, O p 23% and Tl s 18%) | C4 (Ta d 36%, Tl p 12% and O p 11%) | 0.1642, 0.0000, 0.0352 | 0.1857 | 0.0000 | 0.0398 | allowed |

The lowest transition, at (0, 0.333, 0.333), goes from Cu d 38%, O p 27% and Tl s 20% to Tl p 33%, Ta d 22% and O p 17%. It is allowed, with f = 0.567 along x.

#### The spectrum

These are rows of VASP's imaginary part, every 0.1 eV and then every 0.5, on the 4×3×3 mesh, from just under the gap, before any shift.

```
  frequency dependent IMAGINARY DIELECTRIC FUNCTION (independent particle, no local field effects) density-density
     E(ev)      X         Y         Z        XY        YZ        ZX
    3.100000    0.000000    0.000000    0.000000    0.000000    0.000000    0.000000
    3.200000    0.000000    0.000000    0.000000    0.000000    0.000000    0.000000
    3.300000    0.000000    0.000000    0.000000    0.000000    0.000000    0.000000
    3.400000    0.208854    0.002001    0.035672    0.000000   -0.000000   -0.083467
    3.500000    3.880320    0.865876    0.579480    0.000000   -0.000000   -1.354243
    3.600000    0.347292    0.522032    0.096365    0.000000   -0.000000   -0.160199
    3.700000    0.007720    0.060638    0.005508    0.000000   -0.000000   -0.002700
    3.800000    0.000000    0.000000    0.000000    0.000000    0.000000    0.000000
    3.900000    1.583513    0.112684    0.436692    0.000000   -0.000000   -0.734047
    4.000000    2.050263    0.678616    0.722108    0.000000   -0.000000   -1.195433
    4.100000    4.150480    0.553298    1.679921    0.000000   -0.000000   -2.426804
    4.200000    0.952280    0.957698    0.239387    0.000000   -0.000000   -0.205837
    4.300000    0.805119    0.686356    0.461644    0.000000    0.000000    0.072173
    4.400000    0.468682    1.294750    0.219444    0.000000   -0.000000   -0.102609
    4.500000    0.794833    2.015584    0.526045    0.000000   -0.000000   -0.023765
    4.600000    2.818538    1.800054    1.495996    0.000000   -0.000000   -0.972241
    4.700000    1.188396    1.587110    1.885643    0.000000   -0.000000   -0.352944
    4.800000    1.379973    2.776317    1.828567    0.000000    0.000000    0.232628
    4.900000    1.498775    2.111332    2.527822    0.000000    0.000000    0.193208
    5.000000    1.771781    3.000691    2.800189    0.000000   -0.000000   -0.416005
    5.100000    1.858142    3.069834    1.722394    0.000000   -0.000000   -0.137444
    5.200000    1.796376    3.144465    1.477348    0.000000   -0.000000   -0.038825
    5.300000    2.467321    4.903519    1.288657    0.000000   -0.000000   -0.059547
    5.400000    2.131584    4.310495    1.331848    0.000000   -0.000000   -0.101368
    5.500000    1.934985    4.398009    1.645966    0.000000   -0.000000   -0.143966
    5.600000    2.489845    4.072452    1.805435    0.000000   -0.000000    0.040711
    5.700000    2.640117    4.982719    1.928084    0.000000   -0.000000   -0.146307
    5.800000    4.027752    4.280116    2.805403    0.000000   -0.000000   -0.170932
    5.900000    5.614239    4.289187    3.438338    0.000000   -0.000000   -0.213121
    6.000000    4.377724    4.232741    4.224858    0.000000   -0.000000   -0.124058
    6.100000    4.798573    5.921536    4.804816    0.000000   -0.000000    0.004863
    6.200000    5.268022    5.651367    4.032164    0.000000   -0.000000    0.137208
    6.300000    5.377532    5.456444    5.383842    0.000000    0.000000    0.471257
    6.400000    5.203708    5.133852    4.520175    0.000000   -0.000000    0.005062
    6.500000    5.007187    4.745232    4.690047    0.000000    0.000000    0.385329
    6.600000    4.721676    4.264069    6.537741    0.000000    0.000000    0.909737
    6.700000    4.833719    4.545727    5.954729    0.000000    0.000000    0.532655
    6.800000    5.420548    4.146062    5.764639    0.000000    0.000000    0.536309
    6.900000    5.496941    3.682531    4.577374    0.000000    0.000000    1.211571
    7.000000    4.470656    3.915965    4.434658    0.000000    0.000000    0.764057
    7.100000    4.049852    3.660268    4.125799    0.000000    0.000000    0.796210
    7.200000    4.350828    2.811499    3.490969    0.000000    0.000000    0.361921
    7.300000    4.423312    3.193697    3.577073    0.000000   -0.000000    0.008856
    7.400000    4.010516    3.269742    3.782716    0.000000    0.000000    0.249696
    7.500000    3.636889    2.998445    3.160171    0.000000    0.000000    0.283882
    7.600000    3.442735    2.464780    3.099923    0.000000    0.000000    0.507055
    7.700000    3.550922    2.920023    2.961176    0.000000    0.000000    0.621810
    7.800000    2.786269    3.177495    2.732091    0.000000    0.000000    0.442936
    7.900000    2.906866    3.011832    2.478040    0.000000    0.000000    0.507052
    8.000000    2.547974    2.746632    2.734544    0.000000    0.000000    0.406178
    8.100000    2.669001    3.058215    2.927270    0.000000   -0.000000    0.088833
    8.200000    3.083951    3.081726    3.062416    0.000000   -0.000000    0.117217
    8.300000    2.714462    2.790239    3.537773    0.000000    0.000000    0.308017
    8.400000    2.968188    3.082388    3.952805    0.000000   -0.000000   -0.137082
    8.500000    3.036949    2.747826    3.556852    0.000000   -0.000000   -0.119391
    8.600000    2.809682    2.629475    3.708551    0.000000   -0.000000   -0.323816
    8.700000    3.686961    2.922775    3.551631    0.000000   -0.000000   -0.106842
    8.800000    2.888006    2.814472    3.402422    0.000000   -0.000000   -0.359914
    8.900000    2.574289    2.983188    3.296667    0.000000   -0.000000   -0.249374
    9.000000    2.978732    2.698896    3.629141    0.000000   -0.000000   -0.235719
    9.100000    3.172201    2.629784    4.118088    0.000000   -0.000000   -0.729680
    9.200000    2.964573    2.441136    3.916992    0.000000   -0.000000   -0.379026
    9.300000    2.949403    2.821236    4.372862    0.000000   -0.000000   -0.400845
    9.400000    2.885977    2.425233    4.293994    0.000000   -0.000000   -0.464129
    9.500000    2.657510    2.705861    4.016677    0.000000   -0.000000   -0.247949
    9.600000    2.860201    2.869389    4.067937    0.000000   -0.000000   -0.015874
    9.700000    3.085332    2.773982    4.098534    0.000000   -0.000000   -0.122861
    9.800000    3.157847    2.756298    3.763814    0.000000   -0.000000   -0.041425
    9.900000    3.073850    2.872424    3.466597    0.000000   -0.000000   -0.108270
   10.000000    3.311795    3.030898    3.389999    0.000000   -0.000000    0.046974
   10.100000    3.235459    2.776161    3.163316    0.000000   -0.000000    0.118495
   10.200000    3.482969    2.973553    3.350931    0.000000    0.000000    0.336211
   10.300000    3.123941    2.859520    3.359612    0.000000    0.000000    0.212588
   10.400000    3.095429    2.908146    3.281650    0.000000    0.000000    0.237259
   10.500000    3.498475    2.842655    3.160108    0.000000    0.000000    0.368350
   10.600000    3.090673    2.612115    3.065699    0.000000    0.000000    0.281883
   10.700000    3.489288    2.748925    2.793290    0.000000    0.000000    0.215771
   10.800000    3.707892    2.708690    2.935916    0.000000    0.000000    0.462295
   10.900000    3.349422    3.032582    2.566621    0.000000    0.000000    0.302372
   11.000000    3.563456    3.376049    2.782358    0.000000    0.000000    0.181530
   11.100000    3.547449    3.230780    2.652764    0.000000    0.000000    0.191136
   11.200000    3.561912    3.508277    2.497100    0.000000    0.000000    0.340972
   11.300000    4.091977    3.497008    2.652303    0.000000    0.000000    0.254361
   11.400000    4.006614    3.393996    2.483103    0.000000    0.000000    0.328020
   11.500000    3.783030    3.251288    2.724179    0.000000    0.000000    0.244378
   11.600000    3.611717    3.202764    2.467679    0.000000   -0.000000    0.066615
   11.700000    3.245911    2.853917    2.502965    0.000000   -0.000000   -0.071485
   11.800000    3.213168    3.160308    2.563595    0.000000   -0.000000   -0.136820
   11.900000    2.930982    2.600511    2.104974    0.000000   -0.000000   -0.012272
   12.000000    2.791433    2.657146    2.127934    0.000000   -0.000000   -0.124803
   12.100000    2.497097    2.739102    1.999624    0.000000   -0.000000   -0.057759
   12.200000    2.218447    2.161918    1.956278    0.000000   -0.000000   -0.170703
   12.300000    1.960845    2.139736    1.804463    0.000000   -0.000000   -0.142958
   12.400000    1.781427    1.849108    1.723306    0.000000   -0.000000   -0.209298
   12.500000    1.603376    1.809271    1.705882    0.000000   -0.000000   -0.137488
   12.600000    1.441974    1.819737    1.578420    0.000000   -0.000000   -0.159908
   12.700000    1.454210    1.715573    1.575617    0.000000   -0.000000   -0.113814
   12.800000    1.413470    1.721701    1.530069    0.000000   -0.000000   -0.181919
   12.900000    1.300607    1.464873    1.464366    0.000000   -0.000000   -0.140665
   13.000000    1.327151    1.353059    1.297797    0.000000   -0.000000   -0.153306
   13.100000    1.253311    1.345440    1.269076    0.000000   -0.000000   -0.136995
   13.200000    1.240534    1.274266    1.249020    0.000000   -0.000000   -0.167162
   13.300000    1.243493    1.286961    1.195086    0.000000   -0.000000   -0.066385
   13.500000    0.976135    1.148456    1.130830    0.000000   -0.000000   -0.099168
   14.000000    0.995878    1.000534    1.205695    0.000000   -0.000000   -0.063485
   14.500000    0.901405    0.985653    1.066004    0.000000   -0.000000    0.034124
   15.000000    0.891787    0.828842    0.848993    0.000000    0.000000    0.056639
   15.500000    0.840657    0.830243    0.853295    0.000000    0.000000    0.045943
   16.000000    0.866055    0.734121    0.686905    0.000000    0.000000    0.081452
   16.500000    0.799610    0.699123    0.757658    0.000000    0.000000    0.076292
   17.000000    0.835963    0.753563    0.727359    0.000000    0.000000    0.134834
   17.500000    1.176387    0.884421    0.883153    0.000000    0.000000    0.137271
   18.000000    0.843370    0.830215    0.784290    0.000000   -0.000000    0.034111
   18.500000    0.841379    0.786606    0.777311    0.000000   -0.000000    0.025903
   19.000000    0.714044    0.760496    0.754555    0.000000   -0.000000    0.022669
   19.500000    1.134079    0.985285    0.853295    0.000000   -0.000000    0.045547
   20.000000    0.913821    1.011453    0.952802    0.000000   -0.000000   -0.029582
   20.500000    0.855196    0.940038    0.845365    0.000000   -0.000000   -0.046243
   21.000000    0.754140    0.768413    0.844608    0.000000   -0.000000   -0.005761
   21.500000    0.847204    0.874908    0.949997    0.000000   -0.000000   -0.028372
   22.000000    1.160168    1.102829    1.097705    0.000000   -0.000000    0.051657
```

Every transition under 30 eV was moved up by the 0.834 eV that brings the gap to HSE06's, with its dipole kept, and ε₁ was found again. That takes the mean static permittivity from 3.80 to 3.53, with principal values from 3.40 to 3.67.

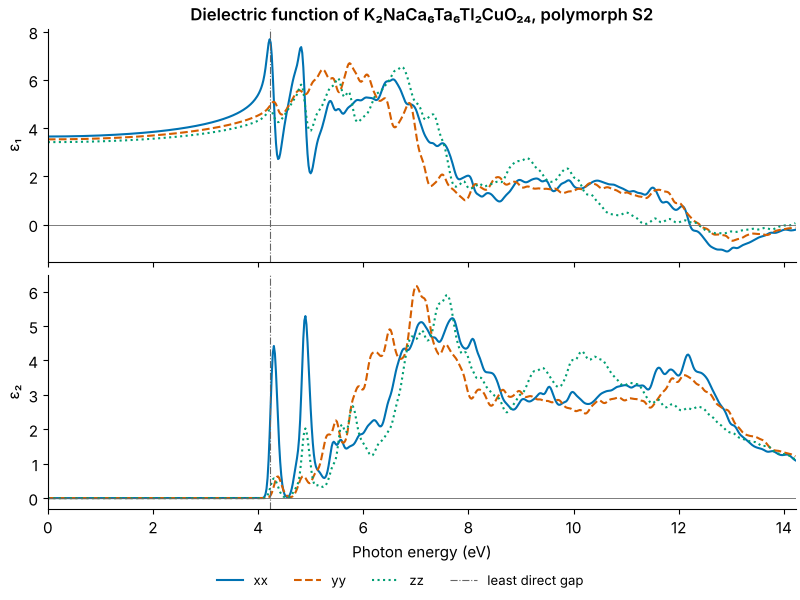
The real (top) and imaginary (bottom) diagonal parts of the dielectric tensor from independent transitions in r²SCAN+rVV10, moved up by 0.83 eV to HSE06's gap, smoothed by 0.05 eV.

The table gives the tensor that results, in the axes above, each value as a mean over 0.02 eV. The complex index is n + ik = √ε, the absorption coefficient is α = 4πk/λ, and the reflectance face on is |(√ε − 1)/(√ε + 1)|². In the table n, k and α are those of the mean of the tensor's diagonal, and R is the mean over its three principal polarisations.

| Energy (eV) | ε₁ xx | ε₁ yy | ε₁ zz | ε₁ xz | ε₂ xx | ε₂ yy | ε₂ zz | ε₂ xz | n | k | α (1/µm) | R (%) |
| --- | --- | --- | --- | --- | --- | --- | --- | --- | --- | --- | --- | --- |
| 0.0 | 3.65 | 3.53 | 3.42 | -0.06 | 0.00 | 0.00 | 0.00 | 0.00 | 1.880 | 0.000 | 0.00 | 9.3 |
| 0.5 | 3.66 | 3.54 | 3.43 | -0.07 | 0.00 | 0.00 | 0.00 | 0.00 | 1.882 | 0.000 | 0.00 | 9.4 |
| 1.0 | 3.70 | 3.57 | 3.45 | -0.07 | 0.00 | 0.00 | 0.00 | 0.00 | 1.890 | 0.000 | 0.00 | 9.5 |
| 1.5 | 3.75 | 3.62 | 3.49 | -0.08 | 0.00 | 0.00 | 0.00 | 0.00 | 1.903 | 0.000 | 0.00 | 9.7 |
| 2.0 | 3.84 | 3.69 | 3.56 | -0.09 | 0.00 | 0.00 | 0.00 | 0.00 | 1.923 | 0.000 | 0.00 | 10.0 |
| 2.5 | 3.97 | 3.80 | 3.65 | -0.11 | 0.00 | 0.00 | 0.00 | 0.00 | 1.952 | 0.000 | 0.00 | 10.4 |
| 3.0 | 4.17 | 3.95 | 3.78 | -0.14 | 0.00 | 0.00 | 0.00 | 0.00 | 1.992 | 0.000 | 0.00 | 11.0 |
| 3.3 | 4.35 | 4.07 | 3.89 | -0.18 | 0.00 | 0.00 | 0.00 | 0.00 | 2.025 | 0.000 | 0.00 | 11.5 |
| 3.4 | 4.42 | 4.11 | 3.93 | -0.19 | 0.00 | 0.00 | 0.00 | 0.00 | 2.038 | 0.000 | 0.00 | 11.7 |
| 3.5 | 4.51 | 4.16 | 3.97 | -0.21 | 0.00 | 0.00 | 0.00 | 0.00 | 2.053 | 0.000 | 0.00 | 11.9 |
| 3.6 | 4.61 | 4.22 | 4.02 | -0.24 | 0.00 | 0.00 | 0.00 | 0.00 | 2.069 | 0.000 | 0.00 | 12.1 |
| 3.7 | 4.73 | 4.28 | 4.08 | -0.27 | 0.00 | 0.00 | 0.00 | 0.00 | 2.088 | 0.000 | 0.00 | 12.4 |
| 3.8 | 4.88 | 4.35 | 4.14 | -0.31 | 0.00 | 0.00 | 0.00 | 0.00 | 2.111 | 0.000 | 0.00 | 12.7 |
| 3.9 | 5.07 | 4.43 | 4.21 | -0.37 | 0.00 | 0.00 | 0.00 | 0.00 | 2.138 | 0.000 | 0.00 | 13.1 |
| 4.0 | 5.36 | 4.52 | 4.30 | -0.45 | 0.00 | 0.00 | 0.00 | 0.00 | 2.174 | 0.000 | 0.00 | 13.6 |
| 4.1 | 5.86 | 4.64 | 4.43 | -0.62 | 0.00 | 0.00 | 0.00 | 0.00 | 2.231 | 0.000 | 0.00 | 14.4 |
| 4.2 | 7.42 | 4.82 | 4.71 | -1.14 | 0.00 | 0.00 | 0.00 | 0.00 | 2.377 | 0.000 | 0.00 | 16.2 |
| 4.3 | 3.53 | 5.28 | 4.30 | 0.17 | 7.34 | 0.16 | 0.78 | -2.13 | 2.184 | 0.632 | 27.55 | 20.1 |
| 4.4 | 2.44 | 4.48 | 4.21 | 0.52 | 1.06 | 0.60 | 0.18 | -0.40 | 1.933 | 0.159 | 7.10 | 10.8 |
| 4.5 | 4.20 | 4.64 | 4.54 | -0.06 | 0.01 | 0.09 | 0.01 | 0.00 | 2.112 | 0.009 | 0.43 | 12.8 |
| 4.6 | 5.23 | 4.98 | 4.86 | -0.46 | 0.00 | 0.01 | 0.00 | 0.00 | 2.241 | 0.001 | 0.04 | 14.6 |
| 4.7 | 6.42 | 5.37 | 5.24 | -1.01 | 0.71 | 0.05 | 0.24 | -0.29 | 2.383 | 0.070 | 3.36 | 16.6 |
| 4.8 | 7.20 | 5.63 | 5.73 | -1.56 | 0.56 | 0.51 | 0.15 | -0.26 | 2.489 | 0.081 | 3.95 | 17.9 |
| 4.9 | 2.93 | 5.34 | 4.22 | 1.31 | 7.16 | 0.58 | 2.80 | -4.37 | 2.193 | 0.801 | 39.80 | 23.0 |
| 5.0 | 1.65 | 5.81 | 3.65 | 2.21 | 2.58 | 0.15 | 0.91 | -1.23 | 1.949 | 0.312 | 15.80 | 18.4 |
| 5.1 | 3.35 | 5.92 | 4.66 | 1.25 | 0.69 | 0.79 | 0.22 | -0.15 | 2.159 | 0.132 | 6.80 | 13.3 |
| 5.2 | 3.81 | 6.47 | 4.75 | 0.69 | 0.70 | 0.98 | 0.32 | -0.07 | 2.244 | 0.148 | 7.82 | 14.6 |
| 5.3 | 4.75 | 6.16 | 5.42 | 0.54 | 0.52 | 1.91 | 0.42 | -0.12 | 2.342 | 0.203 | 10.90 | 16.4 |
| 5.4 | 5.67 | 6.01 | 6.08 | 0.09 | 1.76 | 1.44 | 0.99 | -0.56 | 2.449 | 0.285 | 15.60 | 18.3 |
| 5.5 | 4.71 | 5.16 | 6.33 | 0.79 | 1.10 | 3.20 | 0.72 | -0.21 | 2.351 | 0.356 | 19.83 | 17.6 |
| 5.6 | 4.10 | 6.03 | 5.04 | 0.71 | 1.61 | 1.16 | 2.64 | 0.20 | 2.283 | 0.395 | 22.40 | 16.5 |
| 5.7 | 5.05 | 6.85 | 5.92 | 0.44 | 1.47 | 1.48 | 1.53 | 0.12 | 2.456 | 0.304 | 17.58 | 18.3 |
| 5.8 | 5.02 | 5.99 | 4.78 | 0.04 | 1.38 | 2.57 | 2.95 | -0.05 | 2.346 | 0.490 | 28.82 | 18.1 |
| 5.9 | 5.31 | 6.16 | 4.15 | 0.40 | 1.93 | 3.62 | 1.79 | -0.26 | 2.341 | 0.522 | 31.24 | 18.0 |
| 6.0 | 5.28 | 5.92 | 4.51 | 0.36 | 1.70 | 2.89 | 1.59 | 0.01 | 2.331 | 0.442 | 26.89 | 17.3 |
| 6.1 | 5.17 | 6.45 | 4.60 | 0.42 | 1.94 | 3.73 | 1.22 | -0.05 | 2.375 | 0.484 | 29.91 | 18.1 |
| 6.2 | 5.41 | 5.72 | 5.31 | 0.38 | 2.79 | 4.21 | 1.22 | -0.42 | 2.409 | 0.569 | 35.77 | 19.6 |
| 6.3 | 5.06 | 4.73 | 5.37 | 0.32 | 2.03 | 4.14 | 1.59 | -0.02 | 2.316 | 0.559 | 35.68 | 18.5 |
| 6.4 | 5.96 | 5.17 | 5.76 | 0.47 | 2.20 | 4.24 | 1.67 | -0.07 | 2.436 | 0.554 | 35.96 | 20.0 |
| 6.5 | 5.62 | 4.51 | 5.81 | 0.36 | 2.97 | 5.28 | 1.95 | -0.15 | 2.411 | 0.705 | 46.47 | 21.2 |
| 6.6 | 6.06 | 3.85 | 6.51 | 0.53 | 3.67 | 4.11 | 2.63 | -0.31 | 2.444 | 0.709 | 47.43 | 21.5 |
| 6.7 | 5.78 | 4.32 | 6.47 | 0.56 | 3.77 | 3.86 | 2.79 | -0.25 | 2.454 | 0.708 | 48.08 | 21.4 |
| 6.8 | 5.07 | 4.57 | 6.31 | 0.63 | 4.40 | 4.13 | 4.18 | -0.07 | 2.461 | 0.861 | 59.33 | 22.7 |
| 6.9 | 5.27 | 5.13 | 5.47 | 0.77 | 4.47 | 5.01 | 4.97 | 0.35 | 2.494 | 0.965 | 67.51 | 24.1 |
| 7.0 | 5.30 | 3.70 | 4.98 | 0.77 | 4.92 | 6.32 | 4.43 | 0.32 | 2.415 | 1.081 | 76.70 | 25.0 |
| 7.1 | 4.43 | 2.68 | 4.98 | 0.73 | 5.17 | 5.71 | 4.91 | 0.04 | 2.309 | 1.140 | 82.04 | 25.1 |
| 7.2 | 3.77 | 1.74 | 4.24 | 0.56 | 4.85 | 6.27 | 4.26 | 0.45 | 2.158 | 1.187 | 86.65 | 24.8 |
| 7.3 | 3.34 | 1.62 | 4.30 | 0.73 | 4.28 | 4.70 | 4.67 | 0.33 | 2.072 | 1.098 | 81.22 | 22.8 |
| 7.4 | 2.96 | 1.83 | 4.31 | 0.82 | 4.38 | 4.49 | 5.52 | 0.70 | 2.087 | 1.149 | 86.21 | 23.3 |
| 7.5 | 3.43 | 2.24 | 3.66 | 0.12 | 4.43 | 4.11 | 5.31 | 0.53 | 2.083 | 1.109 | 84.26 | 22.4 |
| 7.6 | 3.19 | 1.44 | 2.73 | 0.49 | 4.96 | 4.34 | 6.27 | 0.36 | 2.024 | 1.282 | 98.74 | 25.1 |
| 7.7 | 2.81 | 1.45 | 1.79 | 0.74 | 5.22 | 4.27 | 5.44 | 1.24 | 1.922 | 1.294 | 101.02 | 24.7 |
| 7.8 | 1.80 | 1.18 | 1.82 | 0.09 | 4.77 | 3.92 | 4.69 | 0.67 | 1.780 | 1.252 | 99.00 | 23.3 |
| 7.9 | 1.95 | 1.13 | 2.07 | 0.07 | 4.40 | 3.74 | 4.05 | 0.87 | 1.750 | 1.161 | 92.95 | 21.4 |
| 8.0 | 1.98 | 1.10 | 1.06 | -0.50 | 4.21 | 2.85 | 4.01 | 0.70 | 1.631 | 1.132 | 91.75 | 20.5 |
| 8.1 | 1.40 | 1.75 | 1.44 | -0.35 | 5.18 | 2.79 | 3.91 | 0.21 | 1.700 | 1.165 | 95.61 | 21.0 |
| 8.2 | 1.53 | 1.55 | 1.96 | -0.11 | 4.39 | 3.16 | 3.53 | 0.52 | 1.694 | 1.090 | 90.60 | 19.7 |
| 8.3 | 1.17 | 1.45 | 1.44 | -0.09 | 3.49 | 3.16 | 3.16 | 0.44 | 1.564 | 1.046 | 87.99 | 18.4 |
| 8.4 | 1.16 | 1.49 | 1.61 | -0.04 | 3.58 | 2.71 | 3.08 | 0.59 | 1.558 | 1.002 | 85.30 | 17.3 |
| 8.5 | 0.96 | 1.94 | 1.70 | -0.17 | 3.46 | 2.73 | 2.85 | 0.65 | 1.567 | 0.962 | 82.86 | 16.7 |
| 8.6 | 0.83 | 2.03 | 1.73 | -0.33 | 3.29 | 3.10 | 3.16 | 0.44 | 1.591 | 1.000 | 87.18 | 17.9 |
| 8.7 | 1.23 | 1.39 | 1.97 | -0.34 | 2.68 | 3.00 | 2.36 | 0.42 | 1.520 | 0.881 | 77.72 | 15.0 |
| 8.8 | 1.40 | 1.63 | 2.49 | -0.41 | 2.57 | 2.99 | 2.58 | 0.45 | 1.600 | 0.848 | 75.61 | 14.9 |
| 8.9 | 1.78 | 1.83 | 2.64 | -0.55 | 2.47 | 2.94 | 2.74 | 0.31 | 1.659 | 0.819 | 73.85 | 14.7 |
| 9.0 | 1.93 | 1.51 | 2.58 | -0.46 | 2.80 | 3.09 | 3.03 | 0.18 | 1.672 | 0.889 | 81.08 | 16.1 |
| 9.1 | 1.68 | 1.65 | 2.83 | -0.45 | 2.86 | 3.01 | 3.21 | 0.21 | 1.690 | 0.896 | 82.67 | 16.3 |
| 9.2 | 1.91 | 1.52 | 2.70 | -0.64 | 2.75 | 2.93 | 3.50 | -0.03 | 1.691 | 0.904 | 84.34 | 16.4 |
| 9.3 | 1.93 | 1.49 | 2.23 | -0.40 | 2.87 | 2.84 | 3.58 | -0.09 | 1.659 | 0.934 | 87.99 | 16.5 |
| 9.4 | 1.61 | 1.39 | 2.04 | -0.48 | 3.03 | 2.92 | 3.80 | -0.22 | 1.634 | 0.994 | 94.67 | 17.6 |
| 9.5 | 2.08 | 1.52 | 1.74 | -0.18 | 3.17 | 2.91 | 3.63 | -0.19 | 1.655 | 0.978 | 94.18 | 17.3 |
| 9.6 | 1.32 | 1.53 | 1.76 | -0.38 | 2.94 | 2.76 | 3.43 | -0.29 | 1.573 | 0.967 | 94.06 | 16.8 |
| 9.7 | 1.43 | 1.47 | 1.92 | -0.07 | 2.58 | 2.87 | 3.12 | -0.25 | 1.563 | 0.914 | 89.85 | 15.6 |
| 9.8 | 1.74 | 1.25 | 2.30 | -0.33 | 2.75 | 2.63 | 3.23 | -0.06 | 1.602 | 0.896 | 89.00 | 15.6 |
| 9.9 | 2.01 | 1.39 | 2.51 | -0.41 | 2.72 | 2.60 | 3.64 | -0.47 | 1.666 | 0.897 | 90.03 | 15.8 |
| 10.0 | 1.47 | 1.33 | 1.80 | 0.10 | 3.04 | 2.56 | 3.90 | -0.35 | 1.589 | 0.996 | 100.96 | 17.2 |
| 10.1 | 1.53 | 1.64 | 2.05 | 0.01 | 2.86 | 2.54 | 4.15 | -0.33 | 1.638 | 0.971 | 99.38 | 16.8 |
| 10.2 | 1.54 | 1.44 | 1.31 | 0.15 | 2.67 | 2.39 | 4.16 | -0.40 | 1.553 | 0.989 | 102.26 | 16.8 |
| 10.3 | 1.66 | 1.76 | 1.18 | 0.37 | 2.75 | 2.57 | 3.88 | -0.21 | 1.576 | 0.974 | 101.63 | 16.9 |
| 10.4 | 1.77 | 1.61 | 1.01 | 0.38 | 2.85 | 2.60 | 4.15 | -0.10 | 1.578 | 1.014 | 106.84 | 17.8 |
| 10.5 | 1.81 | 1.48 | 0.86 | 0.19 | 3.02 | 2.92 | 3.95 | 0.06 | 1.575 | 1.046 | 111.37 | 18.6 |
| 10.6 | 1.75 | 1.56 | 0.46 | 0.33 | 3.04 | 2.68 | 3.85 | -0.19 | 1.530 | 1.042 | 111.93 | 18.6 |
| 10.7 | 1.63 | 1.50 | 0.42 | 0.32 | 3.08 | 2.90 | 3.67 | -0.13 | 1.518 | 1.059 | 114.82 | 19.0 |
| 10.8 | 1.63 | 1.51 | 0.32 | 0.37 | 3.26 | 2.86 | 3.56 | 0.10 | 1.514 | 1.065 | 116.62 | 19.3 |
| 10.9 | 1.58 | 1.34 | 0.33 | 0.30 | 3.25 | 3.02 | 3.33 | 0.15 | 1.494 | 1.071 | 118.31 | 19.4 |
| 11.0 | 1.44 | 1.40 | 0.56 | 0.33 | 3.23 | 2.84 | 3.33 | 0.30 | 1.495 | 1.049 | 116.92 | 18.7 |
| 11.1 | 1.39 | 1.17 | 0.40 | 0.17 | 3.14 | 2.89 | 3.42 | 0.35 | 1.465 | 1.077 | 121.12 | 19.1 |
| 11.2 | 1.22 | 1.21 | 0.37 | 0.12 | 3.37 | 2.94 | 3.46 | 0.16 | 1.469 | 1.107 | 125.71 | 19.9 |
| 11.3 | 1.37 | 1.26 | 0.08 | 0.16 | 3.28 | 2.83 | 3.16 | 0.22 | 1.435 | 1.075 | 123.18 | 19.6 |
| 11.4 | 1.24 | 1.03 | 0.09 | 0.03 | 3.10 | 2.63 | 2.84 | 0.14 | 1.369 | 1.043 | 120.54 | 18.8 |
| 11.5 | 1.67 | 1.43 | 0.30 | 0.17 | 3.41 | 2.61 | 2.59 | 0.19 | 1.452 | 0.988 | 115.20 | 17.6 |
| 11.6 | 1.20 | 1.38 | 0.26 | 0.14 | 3.79 | 2.90 | 2.93 | 0.36 | 1.465 | 1.094 | 128.67 | 19.8 |
| 11.7 | 0.68 | 1.27 | 0.08 | -0.04 | 3.42 | 3.18 | 2.61 | 0.27 | 1.382 | 1.111 | 131.71 | 20.5 |
| 11.8 | 0.98 | 1.40 | 0.31 | -0.07 | 3.74 | 3.20 | 2.57 | 0.20 | 1.448 | 1.095 | 131.01 | 19.8 |
| 11.9 | 0.68 | 0.84 | 0.16 | -0.13 | 3.70 | 3.62 | 2.80 | 0.29 | 1.411 | 1.196 | 144.23 | 22.2 |
| 12.0 | 0.58 | 0.96 | 0.05 | -0.06 | 3.41 | 3.19 | 2.56 | 0.29 | 1.347 | 1.133 | 137.85 | 21.0 |
| 12.1 | 0.88 | 0.57 | 0.21 | -0.12 | 3.88 | 3.53 | 2.45 | 0.26 | 1.394 | 1.179 | 144.57 | 21.8 |
| 12.2 | -0.12 | 0.29 | -0.01 | -0.31 | 4.35 | 3.53 | 2.63 | 0.47 | 1.333 | 1.313 | 162.41 | 25.3 |
| 12.3 | -0.21 | 0.04 | 0.13 | -0.34 | 3.57 | 3.34 | 2.60 | 0.22 | 1.257 | 1.262 | 157.29 | 24.6 |
| 12.4 | -0.27 | 0.11 | -0.09 | -0.40 | 3.70 | 3.42 | 2.71 | 0.04 | 1.264 | 1.296 | 162.87 | 25.7 |
| 12.5 | -0.61 | -0.14 | -0.23 | -0.40 | 3.60 | 3.00 | 2.58 | -0.03 | 1.173 | 1.304 | 165.26 | 26.8 |
| 12.6 | -0.96 | -0.33 | -0.22 | -0.27 | 3.17 | 2.91 | 2.29 | -0.05 | 1.080 | 1.291 | 164.87 | 27.7 |
| 12.7 | -1.03 | -0.47 | -0.39 | -0.22 | 2.99 | 2.70 | 2.28 | -0.13 | 1.026 | 1.296 | 166.80 | 28.9 |
| 12.8 | -0.92 | -0.42 | -0.30 | -0.26 | 2.63 | 2.64 | 2.14 | -0.08 | 0.996 | 1.241 | 161.00 | 27.9 |
| 12.9 | -1.09 | -0.33 | -0.32 | -0.12 | 2.50 | 2.47 | 1.93 | -0.09 | 0.947 | 1.214 | 158.75 | 28.0 |
| 13.0 | -0.92 | -0.76 | -0.23 | -0.22 | 2.00 | 2.45 | 1.91 | -0.09 | 0.888 | 1.193 | 157.13 | 29.0 |
| 13.1 | -1.11 | -0.63 | -0.36 | -0.22 | 2.04 | 2.12 | 1.77 | -0.06 | 0.836 | 1.182 | 156.92 | 29.9 |
| 13.2 | -0.82 | -0.60 | -0.23 | -0.09 | 1.82 | 1.94 | 1.79 | -0.26 | 0.830 | 1.113 | 148.90 | 27.8 |
| 13.3 | -0.82 | -0.43 | -0.22 | -0.08 | 1.73 | 1.89 | 1.70 | -0.14 | 0.821 | 1.080 | 145.56 | 27.0 |
| 13.4 | -0.73 | -0.37 | -0.17 | -0.08 | 1.51 | 1.78 | 1.63 | -0.12 | 0.798 | 1.030 | 139.83 | 26.1 |
| 13.5 | -0.56 | -0.41 | -0.22 | -0.03 | 1.45 | 1.76 | 1.64 | -0.08 | 0.796 | 1.015 | 138.93 | 25.5 |
| 13.6 | -0.47 | -0.37 | -0.12 | -0.08 | 1.45 | 1.70 | 1.48 | -0.15 | 0.792 | 0.974 | 134.30 | 24.1 |
| 13.7 | -0.37 | -0.45 | -0.17 | -0.01 | 1.33 | 1.50 | 1.53 | -0.18 | 0.762 | 0.954 | 132.52 | 24.3 |
| 13.8 | -0.37 | -0.33 | -0.24 | 0.01 | 1.45 | 1.39 | 1.39 | -0.16 | 0.752 | 0.937 | 131.03 | 23.8 |
| 13.9 | -0.31 | -0.26 | -0.09 | 0.04 | 1.28 | 1.41 | 1.32 | -0.14 | 0.754 | 0.888 | 125.14 | 22.0 |
| 14.0 | -0.20 | -0.20 | -0.04 | 0.03 | 1.24 | 1.32 | 1.29 | -0.14 | 0.756 | 0.849 | 120.54 | 20.5 |
| 14.1 | -0.26 | -0.17 | -0.08 | 0.12 | 1.28 | 1.28 | 1.25 | -0.10 | 0.746 | 0.850 | 121.54 | 20.9 |
| 14.2 | -0.22 | -0.16 | 0.05 | 0.10 | 1.11 | 1.22 | 1.13 | -0.06 | 0.723 | 0.797 | 114.68 | 19.8 |
| 14.5 | 0.31 | -0.05 | 0.08 | 0.05 | 1.68 | 1.27 | 1.26 | 0.12 | 0.872 | 0.805 | 118.26 | 16.5 |
| 15.0 | 0.07 | 0.17 | 0.18 | 0.06 | 1.02 | 1.00 | 1.01 | 0.03 | 0.761 | 0.664 | 100.98 | 14.1 |
| 15.5 | 0.25 | 0.36 | 0.23 | 0.02 | 1.06 | 1.05 | 1.04 | 0.04 | 0.826 | 0.634 | 99.59 | 11.6 |
| 16.0 | 0.34 | 0.37 | 0.35 | 0.02 | 0.90 | 0.88 | 0.89 | 0.05 | 0.811 | 0.549 | 89.07 | 9.4 |
| 16.5 | 0.35 | 0.46 | 0.37 | 0.03 | 0.84 | 0.83 | 0.77 | 0.04 | 0.805 | 0.506 | 84.61 | 8.4 |
| 17.0 | 0.53 | 0.58 | 0.59 | 0.02 | 0.85 | 0.78 | 0.75 | 0.10 | 0.878 | 0.451 | 77.79 | 5.9 |
| 17.5 | 0.72 | 0.71 | 0.65 | 0.04 | 0.89 | 0.70 | 0.83 | 0.15 | 0.936 | 0.430 | 76.30 | 4.8 |
| 18.0 | 0.70 | 0.77 | 0.75 | -0.05 | 0.93 | 0.81 | 0.80 | 0.10 | 0.966 | 0.437 | 79.70 | 4.8 |
| 18.5 | 0.53 | 0.69 | 0.72 | -0.07 | 0.94 | 0.82 | 0.84 | 0.08 | 0.931 | 0.465 | 87.23 | 5.7 |
| 19.0 | 0.60 | 0.75 | 0.76 | -0.09 | 0.85 | 0.79 | 0.80 | 0.01 | 0.943 | 0.433 | 83.38 | 4.9 |
| 19.5 | 0.60 | 0.77 | 0.72 | -0.10 | 0.84 | 0.76 | 0.79 | 0.03 | 0.937 | 0.427 | 84.48 | 4.9 |
| 20.0 | 0.73 | 0.95 | 0.81 | -0.04 | 0.85 | 0.85 | 0.87 | 0.05 | 1.005 | 0.426 | 86.31 | 4.4 |
| 20.5 | 0.61 | 0.75 | 0.83 | -0.11 | 0.88 | 1.04 | 0.84 | -0.03 | 0.976 | 0.471 | 97.97 | 5.6 |
| 21.0 | 0.68 | 0.64 | 0.79 | -0.07 | 0.80 | 0.95 | 0.86 | -0.02 | 0.954 | 0.454 | 96.73 | 5.3 |
| 21.5 | 0.53 | 0.60 | 0.69 | -0.04 | 0.86 | 0.79 | 0.83 | -0.04 | 0.904 | 0.458 | 99.83 | 5.8 |
| 22.0 | 0.73 | 0.78 | 0.82 | -0.04 | 0.73 | 0.76 | 0.86 | -0.03 | 0.969 | 0.404 | 90.07 | 4.1 |
| 22.5 | 0.82 | 0.89 | 0.83 | -0.05 | 0.93 | 0.95 | 0.94 | -0.01 | 1.028 | 0.457 | 104.28 | 4.9 |
| 23.0 | 0.46 | 0.80 | 0.56 | 0.06 | 1.06 | 1.17 | 1.13 | -0.09 | 0.969 | 0.578 | 134.84 | 8.1 |

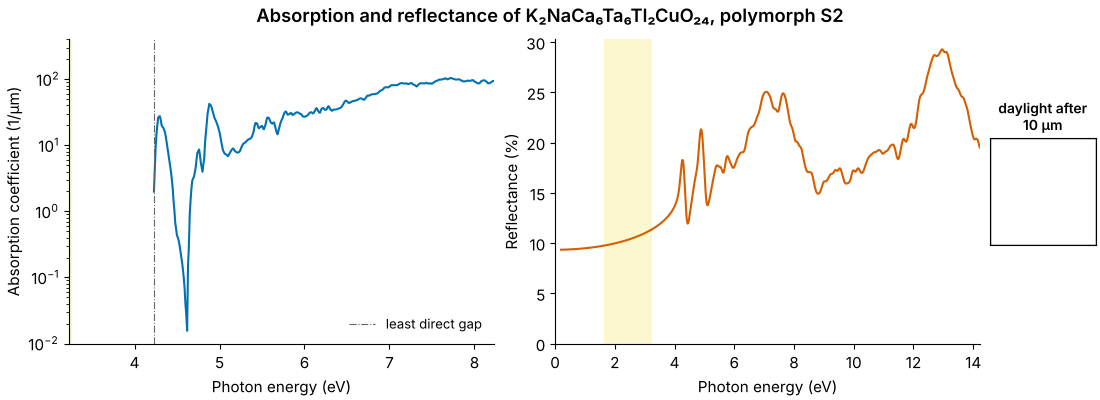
The absorption coefficient of the mean permittivity (left), and the reflectance face on as a mean over polarisations, smoothed by 0.05 eV (middle), moved up by 0.83 eV to HSE06's gap. Yellow marks the visible range. The square is the colour of daylight after 10 µm of the crystal, with no loss to reflection.

Daylight that has passed 10 µm of the crystal has the CIELAB coordinates L* 100, a* 0, b* 0, which is colourless. With no shift it has L* 100, a* 0, b* 0, which is colourless. Daylight and the eye are the CIE's standards, D65 and the observer of 1931. Excitons, which are left out, absorb below the gap, and so could colour it.

These are the most prominent peaks of the mean ε₂ between bands below 14 eV, after smoothing by 0.1 eV. The shares are those of the transitions within 0.25 eV of each, by the shells on which they start and end.

| Energy (eV) | ε₂ | Largest shares |
| --- | --- | --- |
| 4.32 | 1.11 | Cu d → Tl p 15%, O p → Tl p 9% and Cu d → Ta d 9% |
| 4.90 | 1.83 | Cu d → Ta d 13%, O p → Ta d 9% and Cu d → Tl p 8% |
| 7.08 | 5.19 | O p → Ta d 48% and O p → O p 15% |
| 12.18 | 3.35 | O p → Ca d 38%, O p → Ta d 15% and O p → O p 10% |

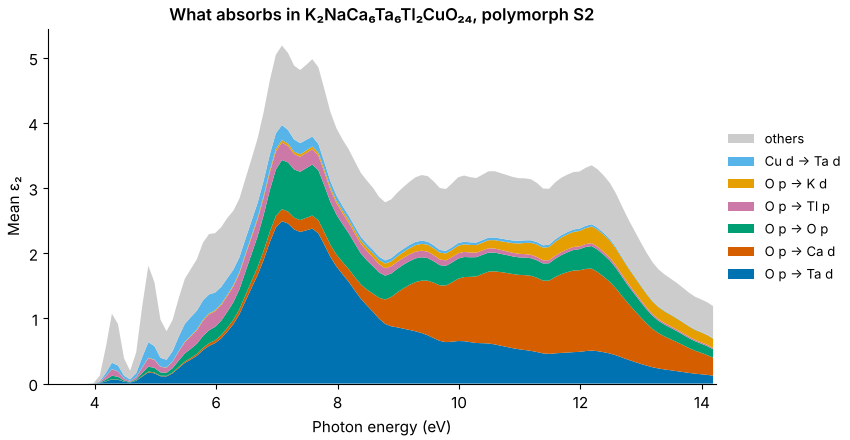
The mean ε₂, moved up by 0.83 eV to HSE06's gap, smoothed by 0.1 eV and split by the shells on which its transitions start and end. The shares are those at the coarser mesh's points, by the states' weights in the atoms' spheres.

#### Energy loss and films

A fast electron loses energy in proportion to −Im(1/ε), which peaks at a plasmon, where ε₁ passes through zero. A peak at which ε₁ stays far from zero comes from transitions between bands, and the main plasmon can lie above the range shown. Local fields, which are left out, move such peaks, and transitions above 30 eV count here only by their static part.

A free-standing film of thickness d passes the share |(1 − r²) e^(iδ) / (1 − r² e^(2iδ))|² of the light, with r = (√ε − 1)/(√ε + 1) and δ = 2π √ε d/λ. The table gives it in %, for the mean permittivity.

| Wavelength (nm) | 50 nm | 200 nm | 1000 nm |
| --- | --- | --- | --- |
| 193 | 10.3 | 0.0 | 0.0 |
| 248 | 38.7 | 3.3 | 0.0 |
| 355 | 63.5 | 70.3 | 62.9 |
| 405 | 64.1 | 99.6 | 91.5 |
| 486 | 67.9 | 68.4 | 99.0 |
| 589 | 73.3 | 74.7 | 67.3 |
| 656 | 76.4 | 88.8 | 90.7 |
| 1064 | 88.4 | 77.6 | 69.0 |
| 1550 | 94.0 | 68.5 | 69.4 |
| 2500 | 97.6 | 76.9 | 68.7 |

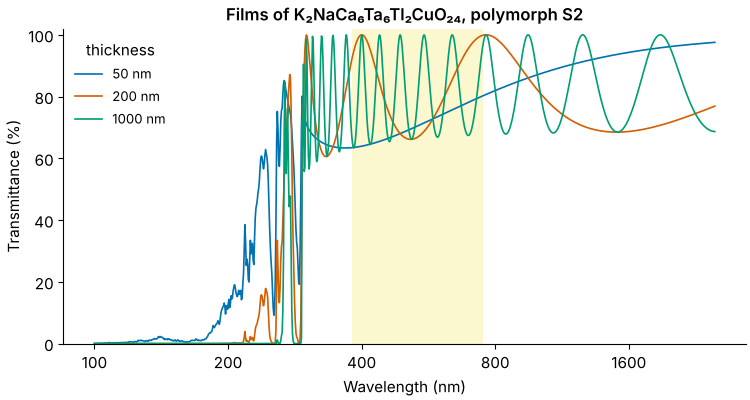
The transmittance of free-standing films of fine grains, with their interference fringes, moved up by 0.83 eV to HSE06's gap. Yellow marks the visible range.

#### Refractive index

Under the gap the principal indices are the roots of the tensor's eigenvalues, and the birefringence is the greatest less the least. The lattice's part, which lowers the index in the infrared, is left out.

| Wavelength (nm) | Least | Middle | Greatest | Mean | Birefringence |
| --- | --- | --- | --- | --- | --- |
| 355 | 1.973 | 2.039 | 2.139 | 2.051 | 0.166 |
| 405 | 1.937 | 1.992 | 2.063 | 1.997 | 0.126 |
| 486 | 1.905 | 1.952 | 2.006 | 1.955 | 0.101 |
| 589 | 1.884 | 1.927 | 1.973 | 1.928 | 0.089 |
| 656 | 1.876 | 1.917 | 1.961 | 1.918 | 0.085 |
| 1064 | 1.856 | 1.893 | 1.931 | 1.894 | 0.075 |
| 1550 | 1.850 | 1.886 | 1.923 | 1.886 | 0.073 |
| 2500 | 1.846 | 1.882 | 1.918 | 1.882 | 0.072 |
| 5000 | 1.845 | 1.880 | 1.916 | 1.880 | 0.071 |

The Abbe number is (n₅₈₉ − 1)/(n₄₈₆ − n₆₅₆) = 0.9280/0.03672 = 25. Infrared phonons and excitons, which are missing, would both lower it.

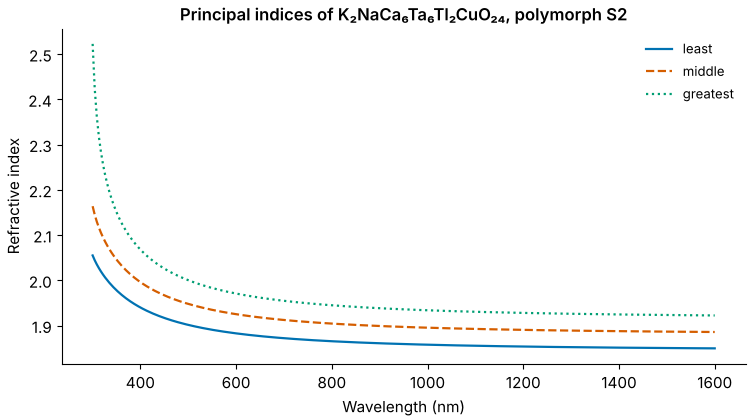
The three principal refractive indices where the crystal doesn't absorb by direct transitions, moved up by 0.83 eV to HSE06's gap. The lattice's part is left out.

Up to 3.17 eV the mean permittivity fits Sellmeier's form n² = 2.1750 + 1.3598 λ²/(λ² − 0.04126), with λ in µm, and misses by 4.2e-04 as a root mean square. From it come the group index, n − λ dn/dλ, and the dispersion of the group velocity, λ³/(2πc²) d²n/dλ². The lattice's part, which turns the dispersion negative in the infrared, is left out.

| Wavelength (nm) | Index | Group index | Dispersion (fs²/mm) |
| --- | --- | --- | --- |
| 405 | 1.998 | 2.304 | 919 |
| 486 | 1.955 | 2.134 | 576 |
| 589 | 1.928 | 2.036 | 393 |
| 656 | 1.918 | 2.001 | 327 |
| 1064 | 1.894 | 1.922 | 167 |
| 1550 | 1.886 | 1.899 | 108 |
| 2500 | 1.883 | 1.887 | 65 |

#### Excitons

The gap is indirect, so this is the exciton between the two band edges, and not the one that light makes directly. The band structure's run gave the edges' curvatures along x, y and z, as inverse masses in units of the free electron's: 0.089, 0.063, 0.079 for holes and 0.698, 0.147, 0.178 for electrons. Their means are 0.077 and 0.341, so the reduced mass is μ = 1/(0.077 + 0.341) = 2.392. With the electronic permittivity ε = 3.53, the hydrogen model binds an exciton by 13.606 eV × μ/ε² = 2606 meV, at a radius of 0.529 Å × ε/μ = 0.8 Å. That radius is under 8 Å, the least at which the model is trusted here, so the number only says that the exciton is tightly bound.

#### Error bars

Each value was found again from the coarser mesh's spectrum, and with the gap raised by its own error bar. Its error bar is the root of the sum of the two changes' squares. That covers the sampling of the Brillouin zone alone. The last column has each value with r²SCAN+rVV10's own gap, and so shows how much it hangs on the functional. Neither covers excitons, local fields or the lattice's motion.

|  | Finer mesh | Coarser mesh | Gap raised by its error bar | ± | With no shift |
| --- | --- | --- | --- | --- | --- |
| Mean electronic permittivity after the shift | 3.534 | 3.556 | 3.529 | 0.022 | 3.800 |
| Least principal permittivity | 3.402 | 3.426 | 3.397 | 0.025 | 3.637 |
| Greatest principal permittivity | 3.668 | 3.691 | 3.662 | 0.024 | 3.965 |
| Mean index at 589 nm | 1.9280 | 1.9339 | 1.9263 | 0.0061 | 2.0225 |
| Birefringence at 589 nm without local fields | 0.0889 | 0.0881 | 0.0884 | 0.0009 | 0.1219 |
| Abbe number | 25.3 | 25.4 | 25.5 | 0.2 | 16.5 |
| Energy at which absorption first reaches 1 per µm (eV) | 4.228 | 4.228 | 4.246 | 0.018 | 3.396 |
| Absorption 0.5 eV above the least direct gap (1/µm) | 5.92 | 6.89 | 5.94 | 0.97 | 4.87 |
| Absorption 1 eV above the least direct gap (1/µm) | 7.89 | 6.67 | 7.92 | 1.22 | 6.44 |
| Reflectance at 589 nm (%) | 10.05 | 10.13 | 10.02 | 0.09 | 11.44 |

The error bar of HSE06's gaps is the 0.0177 eV between its two meshes, and covers the mesh alone.

#### Limits

The shift rests on HSE06. Another hybrid can give another gap, which the error bars don't cover.

The exciton's radius is too small for the hydrogen model, so its binding is only a rough size.

Local fields differ between the axes, so they can change the birefringence by far more than its error bar here. A self-consistent response to a field includes them, and this spectrum doesn't.



Further known sources of error: the limited number of empty bands.

## Carrier masses of K2NaCa6Ta6Tl2CuO24 (S2)

The bands are VASP's, in r²SCAN, with a Hubbard U where the polymorph has one.

The values are those of state S2, which stands for the polymorph.

### The bands

The cell, in Å, is the one relaxed in r²SCAN+rVV10, with 42 atoms. Tensors below are in its Cartesian frame, directions in square brackets are the nearest short multiples of its vectors, within 8°, and k-points are fractions of its reciprocal vectors.

```
   -3.3272     0.0000     7.4275
    5.5047    -8.1198     0.0080
    5.5047     8.1198     0.0080
```

The density was found in r²SCAN without spin–orbit coupling, in VASP, with plane waves to 500 eV on a 4×3×3 mesh. rVV10, which serves the forces, is left out.

VASP printed these iterations, with the energy, its change and the residuals:

```
       N       E                     dE             d eps       ncg     rms          rms(c)
DAV:   1    -0.784775225993E+03   -0.78478E+03   -0.34719E+01  7696   0.378E+01    0.800E+01
DAV:   2    -0.781264819724E+03    0.35104E+01   -0.32984E+01  8016   0.335E+01    0.551E+01
DAV:   3    -0.781250909496E+03    0.13910E-01   -0.96031E+00  7736   0.156E+01    0.376E+01
DAV:   4    -0.781781485571E+03   -0.53058E+00   -0.98400E+00  7736   0.400E+01    0.150E+01
DAV:   5    -0.780667737659E+03    0.11137E+01   -0.46009E+00  7584   0.109E+01    0.175E+00
DAV:   6    -0.780719668313E+03   -0.51931E-01   -0.72563E-01  9848   0.299E+00    0.501E+00
DAV:   7    -0.780727804233E+03   -0.81359E-02   -0.63657E-02  8680   0.101E+00    0.740E+00
DAV:   8    -0.780730349841E+03   -0.25456E-02   -0.11717E-02  9376   0.334E-01    0.551E+00
DAV:   9    -0.780723132574E+03    0.72173E-02   -0.10786E-02  9328   0.937E-01    0.177E+00
DAV:  10    -0.780722069190E+03    0.10634E-02   -0.50049E-03  8984   0.308E-01    0.123E+00
DAV:  11    -0.780722152315E+03   -0.83126E-04   -0.57528E-04  6056   0.108E-01    0.114E+00
DAV:  12    -0.780721026890E+03    0.11254E-02   -0.23809E-03  6144   0.243E-01    0.737E-01
DAV:  13    -0.780720848757E+03    0.17813E-03   -0.20074E-03  8168   0.183E-01    0.341E-01
DAV:  14    -0.780720929276E+03   -0.80519E-04   -0.17220E-04  5176   0.669E-02    0.258E-01
DAV:  15    -0.780720915153E+03    0.14123E-04   -0.33116E-05  4088   0.447E-02    0.198E-01
DAV:  16    -0.780720897352E+03    0.17801E-04   -0.62863E-05  4376   0.526E-02    0.670E-02
DAV:  17    -0.780720903960E+03   -0.66079E-05   -0.51774E-05  4120   0.369E-02
   1 F= -.78072090E+03 E0= -.78072090E+03  d E =-.239534E-22
```

Transport needs the bands' slopes within a few kT of each edge, which a uniform mesh smooths over where a valley is narrow. So the levels were found on a 6×6×6 mesh. No band bends sharply enough near an edge to need a finer spacing there. The mesh has 68 distinct k-points. 16 valence and 7 conduction bands come within 1.2 eV of the edges, and BoltzTraP2 fitted each by a Fourier series that reaches 95 Å in real space. The density, the levels and the fit took 5573 s on 16 CPUs (AMD EPYC).

These are the levels in eV that VASP returned at those k-points, beginning with the nearest to either edge. V1 is the highest valence level and C1 the lowest conduction level.

| k | V3 | V2 | V1 | C1 | C2 | C3 |
| --- | --- | --- | --- | --- | --- | --- |
| (0, 0.5, 0.5) | 2.8737 | 2.9762 | 3.0475 | 6.6045 | 6.9749 | 7.1579 |
| (0.5, 0, 0.167) | 2.8575 | 2.9801 | 3.0445 | 6.6698 | 6.9220 | 7.0689 |
| (0.5, 0, 0.5) | 2.8684 | 2.9657 | 3.0445 | 6.5704 | 6.8948 | 7.0936 |
| (0.5, 0, 0.333) | 2.8654 | 2.9698 | 3.0444 | 6.6017 | 6.9081 | 7.0802 |
| (0, 0.167, 0.333) | 2.8623 | 2.9723 | 3.0255 | 6.5054 | 7.0146 | 7.2645 |
| (0.5, 0, 0) | 2.8526 | 2.9865 | 3.0443 | 6.7088 | 6.9142 | 7.0808 |
| (0.333, −0.333, −0.167) | 2.8655 | 2.9682 | 3.0439 | 6.5475 | 6.9340 | 7.1395 |
| (0.5, 0.167, 0.167) | 2.8608 | 2.9785 | 3.0437 | 6.6152 | 6.9198 | 7.0719 |
| (0, 0.333, 0.5) | 2.8719 | 2.9714 | 3.0435 | 6.5754 | 6.9836 | 7.1906 |
| (0.5, 0.167, −0.167) | 2.8635 | 2.9703 | 3.0435 | 6.6828 | 6.9151 | 7.0858 |
| (0, 0, 0.5) | 2.8618 | 2.9666 | 3.0300 | 6.5063 | 6.9979 | 7.2644 |
| (0.167, −0.333, −0.333) | 2.8672 | 2.9678 | 3.0431 | 6.5217 | 7.0021 | 7.1957 |
| (0.167, 0.5, −0.333) | 2.8705 | 2.9673 | 3.0422 | 6.5752 | 6.9989 | 7.1617 |
| (0.5, 0.167, 0.333) | 2.8676 | 2.9699 | 3.0420 | 6.5718 | 6.9063 | 7.0929 |
| (0.333, 0, −0.333) | 2.8644 | 2.9692 | 3.0417 | 6.5905 | 6.9205 | 7.1164 |
| (0.333, −0.167, −0.167) | 2.8589 | 2.9775 | 3.0411 | 6.6013 | 6.9353 | 7.1165 |
| (0.333, −0.333, −0.333) | 2.8692 | 2.9639 | 3.0409 | 6.5440 | 6.9491 | 7.1457 |
| (0.333, 0, 0.5) | 2.8670 | 2.9662 | 3.0406 | 6.5494 | 6.9212 | 7.1297 |
| (0.333, 0.5, −0.167) | 2.8689 | 2.9626 | 3.0406 | 6.5543 | 6.9401 | 7.1388 |
| (0.167, 0.5, 0.5) | 2.8730 | 2.9731 | 3.0403 | 6.6075 | 6.9772 | 7.1291 |
| (0.5, 0.167, −0.333) | 2.8704 | 2.9620 | 3.0403 | 6.6327 | 6.9170 | 7.0852 |
| (0.5, 0.167, 0.5) | 2.8713 | 2.9631 | 3.0398 | 6.5780 | 6.9061 | 7.0965 |
| (0.167, 0.5, −0.167) | 2.8660 | 2.9645 | 3.0385 | 6.5325 | 6.9900 | 7.2001 |
| (0, 0.333, 0.333) | 2.8676 | 2.9732 | 3.0379 | 6.5176 | 6.9994 | 7.2429 |
| (0, 0.333, −0.333) | 2.8739 | 2.9635 | 3.0376 | 6.6256 | 6.9952 | 7.1442 |
| (0.333, 0.167, −0.333) | 2.8703 | 2.9619 | 3.0376 | 6.6342 | 6.9304 | 7.0964 |
| (0.333, 0, −0.167) | 2.8565 | 2.9796 | 3.0364 | 6.6679 | 6.9478 | 7.0896 |
| (0.167, 0.333, 0.5) | 2.8734 | 2.9706 | 3.0361 | 6.5893 | 6.9526 | 7.1512 |
| (0.167, −0.333, −0.167) | 2.8629 | 2.9696 | 3.0361 | 6.5155 | 6.9943 | 7.2077 |
| (0.167, 0.333, −0.333) | 2.8733 | 2.9621 | 3.0360 | 6.6286 | 6.9868 | 7.1332 |
| (0.333, 0.167, 0.5) | 2.8710 | 2.9652 | 3.0358 | 6.5724 | 6.9145 | 7.1136 |
| (0.333, 0.333, −0.167) | 2.8685 | 2.9619 | 3.0358 | 6.6189 | 6.9485 | 7.1216 |
| (0, 0.167, 0.5) | 2.8660 | 2.9664 | 3.0350 | 6.5274 | 6.9928 | 7.2442 |
| (0.333, 0.167, −0.167) | 2.8627 | 2.9692 | 3.0348 | 6.6792 | 6.9543 | 7.0997 |
| (0.5, 0.333, 0.333) | 2.8717 | 2.9658 | 3.0345 | 6.5677 | 6.9156 | 7.1035 |
| (0.333, 0.5, −0.333) | 2.8710 | 2.9625 | 3.0344 | 6.5861 | 6.9566 | 7.1272 |
| (0.333, 0, 0.333) | 2.8639 | 2.9702 | 3.0339 | 6.5794 | 6.9405 | 7.1217 |
| (0.167, 0, 0.5) | 2.8637 | 2.9665 | 3.0333 | 6.5183 | 6.9721 | 7.2086 |
| (0.167, 0.167, 0.5) | 2.8687 | 2.9664 | 3.0331 | 6.5439 | 6.9538 | 7.1879 |
| (0.333, 0.333, −0.333) | 2.8732 | 2.9596 | 3.0331 | 6.6337 | 6.9545 | 7.0991 |
| (0.5, 0.333, −0.333) | 2.8736 | 2.9584 | 3.0317 | 6.6357 | 6.9257 | 7.0959 |
| (0.333, 0.167, 0.333) | 2.8671 | 2.9726 | 3.0306 | 6.5562 | 6.9302 | 7.1177 |
| (0.167, 0.167, −0.333) | 2.8695 | 2.9615 | 3.0302 | 6.6170 | 6.9633 | 7.1637 |
| (0.167, 0.333, 0.333) | 2.8700 | 2.9744 | 3.0291 | 6.5374 | 6.9590 | 7.1838 |
| (0.167, 0.333, −0.167) | 2.8668 | 2.9615 | 3.0291 | 6.6073 | 7.0026 | 7.1762 |
| (0.167, 0, −0.333) | 2.8623 | 2.9690 | 3.0289 | 6.5583 | 6.9731 | 7.1964 |
| (0.333, 0.333, 0.5) | 2.8735 | 2.9661 | 3.0288 | 6.6032 | 6.9327 | 7.0991 |
| (0.333, 0, 0) | 2.8519 | 2.9868 | 3.0287 | 6.7027 | 6.9605 | 7.0991 |
| (0.5, 0.333, 0.5) | 2.8725 | 2.9622 | 3.0284 | 6.5996 | 6.9261 | 7.1004 |
| (0.333, 0, 0.167) | 2.8567 | 2.9798 | 3.0281 | 6.6538 | 6.9566 | 7.1115 |
| (0.333, 0.333, 0.333) | 2.8721 | 2.9709 | 3.0280 | 6.5651 | 6.9240 | 7.1111 |
| (0.333, 0.5, 0.5) | 2.8715 | 2.9670 | 3.0274 | 6.6126 | 6.9594 | 7.0969 |
| (0.167, 0.167, 0.333) | 2.8643 | 2.9734 | 3.0217 | 6.5230 | 6.9774 | 7.2067 |
| (0, 0.167, −0.333) | 2.8679 | 2.9611 | 3.0262 | 6.6048 | 7.0037 | 7.1933 |
| (0.333, 0.167, 0.167) | 2.8603 | 2.9798 | 3.0259 | 6.5939 | 6.9510 | 7.1117 |
| (0.167, −0.167, −0.167) | 2.8570 | 2.9782 | 3.0221 | 6.5666 | 6.9965 | 7.2014 |
| (0.5, 0.5, 0.5) | 2.8708 | 2.9640 | 3.0217 | 6.6145 | 6.9356 | 7.0989 |
| (0.167, 0, 0.333) | 2.8611 | 2.9691 | 3.0214 | 6.5539 | 6.9933 | 7.2078 |
| (0, 0, 0.333) | 2.8606 | 2.9686 | 3.0193 | 6.5440 | 7.0132 | 7.2540 |
| (0.167, 0.167, −0.167) | 2.8620 | 2.9658 | 3.0179 | 6.6692 | 7.0136 | 7.1594 |
| (0.167, 0, −0.167) | 2.8554 | 2.9784 | 3.0123 | 6.6442 | 6.9981 | 7.1814 |
| (0, 0.167, −0.167) | 2.8621 | 2.9626 | 3.0102 | 6.6627 | 7.0448 | 7.1587 |
| (0.167, 0.167, 0.167) | 2.8581 | 2.9805 | 3.0049 | 6.5640 | 7.0094 | 7.2111 |
| (0.167, 0, 0.167) | 2.8552 | 2.9771 | 3.0046 | 6.6356 | 7.0293 | 7.1961 |
| (0, 0.167, 0.167) | 2.8566 | 2.9799 | 3.0041 | 6.5508 | 7.0414 | 7.2596 |
| (0, 0, 0.167) | 2.8549 | 2.9746 | 2.9984 | 6.6289 | 7.0516 | 7.2116 |
| (0.167, 0, 0) | 2.8509 | 2.9878 | 2.9957 | 6.6870 | 7.0368 | 7.1791 |
| (0, 0, 0) | 2.8507 | 2.9781 | 2.9885 | 6.6774 | 7.0810 | 7.1804 |

BoltzTraP2 returned 3.0475 eV for the valence band's top and 6.5023 eV for the conduction band's bottom. Their difference is a gap of 3.455 eV, against 3.391 eV in the run that relaxed the cell, which had rVV10 and other settings. A semilocal gap is too narrow, and a hybrid functional widens it by mixing in exact exchange. In separate runs in our DFT code, the dielectric-dependent hybrid of r²SCAN made this state's gap 1.481 eV wider than r²SCAN did, so for transport the two sides were moved that much further apart. That matters only for carriers that heat excites across it, and leaves the masses as they are.

A series can swing between its points, so 40 further k-points beside the edges were calculated and kept out of the fit:

| k | V1 calculated | V1 fitted | C1 calculated | C1 fitted |
| --- | --- | --- | --- | --- |
| (0.005, −0.012, 0.493) | 3.0300 | 3.0300 | 6.5067 | 6.5067 |
| (−0.026, −0.009, −0.481) | 3.0298 | 3.0298 | 6.5069 | 6.5068 |
| (−0.016, 0.032, 0.453) | 3.0295 | 3.0296 | 6.5069 | 6.5069 |
| (−0.068, 0.059, −0.462) | 3.0307 | 3.0308 | 6.5172 | 6.5171 |
| (0.005, 0.155, 0.326) | 3.0236 | 3.0236 | 6.5076 | 6.5076 |
| (−0.026, 0.158, 0.352) | 3.0282 | 3.0283 | 6.5045 | 6.5045 |
| (−0.016, 0.199, 0.286) | 3.0238 | 3.0234 | 6.5067 | 6.5067 |
| (−0.068, 0.226, 0.371) | 3.0366 | 3.0366 | 6.5064 | 6.5064 |
| (0.005, 0.322, 0.326) | 3.0364 | 3.0364 | 6.5137 | 6.5137 |
| (−0.026, 0.325, 0.352) | 3.0398 | 3.0398 | 6.5191 | 6.5192 |
| (−0.016, 0.365, 0.286) | 3.0377 | 3.0377 | 6.5141 | 6.5141 |
| (−0.068, 0.392, 0.371) | 3.0446 | 3.0446 | 6.5444 | 6.5446 |
| (0.005, 0.488, 0.493) | 3.0474 | 3.0474 | 6.6040 | 6.6040 |
| (−0.026, 0.491, −0.481) | 3.0472 | 3.0472 | 6.6047 | 6.6046 |
| (−0.016, −0.468, 0.453) | 3.0469 | 3.0469 | 6.6054 | 6.6053 |
| (−0.068, −0.441, −0.462) | 3.0444 | 3.0444 | 6.5951 | 6.5950 |
| (0.171, −0.012, 0.493) | 3.0335 | 3.0335 | 6.5188 | 6.5188 |
| (0.14, −0.009, −0.481) | 3.0328 | 3.0329 | 6.5150 | 6.5149 |
| (0.15, 0.032, 0.453) | 3.0304 | 3.0303 | 6.5175 | 6.5175 |
| (0.099, 0.059, −0.462) | 3.0311 | 3.0311 | 6.5215 | 6.5215 |
| (0.171, −0.345, −0.174) | 3.0374 | 3.0374 | 6.5143 | 6.5143 |
| (0.14, −0.342, −0.148) | 3.0339 | 3.0338 | 6.5135 | 6.5135 |
| (0.15, −0.302, −0.214) | 3.0360 | 3.0357 | 6.5115 | 6.5114 |
| (0.099, −0.274, −0.129) | 3.0230 | 3.0226 | 6.5287 | 6.5286 |
| (−0.495, −0.012, −0.007) | 3.0443 | 3.0443 | 6.7082 | 6.7083 |
| (0.474, −0.009, 0.019) | 3.0439 | 3.0438 | 6.7081 | 6.7081 |
| (0.484, 0.032, −0.047) | 3.0443 | 3.0443 | 6.7068 | 6.7067 |
| (0.432, 0.059, 0.038) | 3.0402 | 3.0402 | 6.6926 | 6.6928 |
| (−0.495, −0.012, 0.159) | 3.0446 | 3.0446 | 6.6758 | 6.6757 |
| (0.474, −0.009, 0.185) | 3.0434 | 3.0434 | 6.6625 | 6.6626 |
| (0.484, 0.032, 0.12) | 3.0437 | 3.0437 | 6.6782 | 6.6783 |
| (0.432, 0.059, 0.205) | 3.0395 | 3.0394 | 6.6304 | 6.6305 |
| (−0.495, −0.012, 0.326) | 3.0445 | 3.0445 | 6.6071 | 6.6071 |
| (0.474, −0.009, 0.352) | 3.0436 | 3.0435 | 6.5951 | 6.5951 |
| (0.484, 0.032, 0.286) | 3.0438 | 3.0438 | 6.6106 | 6.6106 |
| (0.432, 0.059, 0.371) | 3.0412 | 3.0412 | 6.5755 | 6.5755 |
| (−0.495, −0.012, 0.493) | 3.0445 | 3.0445 | 6.5706 | 6.5706 |
| (0.474, −0.009, −0.481) | 3.0446 | 3.0445 | 6.5700 | 6.5700 |
| (0.484, 0.032, 0.453) | 3.0442 | 3.0441 | 6.5710 | 6.5710 |
| (0.432, 0.059, −0.462) | 3.0432 | 3.0432 | 6.5755 | 6.5753 |

Over all the bands, weighted by how near each level is to its edge, the root mean square miss is 0.1 meV. The series overshoots the calculated edges by 3 meV at most.

### Valleys and band edges

A valley is a minimum of a band's distance from the gap. Minima with a barrier of under 15 meV between them count as one valley, which is placed at a point of symmetry if it holds one, and its depth is that of its lowest point. These lie within 0.3 eV of their edge. Copies are those that symmetry makes, less any that are joined in that way, and more copies or bands hold more carriers at the same energy.

| Carriers | k | Depth (eV) | Copies | Bands |
| --- | --- | --- | --- | --- |
| holes | (0, 0.5, 0.5) | 0.000 | 1 | 1 |
| holes | (0.5, 0, 0) | 0.059 | 1 | 1 |
| holes | (0, 0.5, 0.5) | 0.173 | 1 | 1 |
| electrons | (0, 0.5, 0) | 0.000 | 1 | 1 |

The highest valence band is 0.06 eV wide among the calculated points, and the lowest conduction band 0.20 eV.

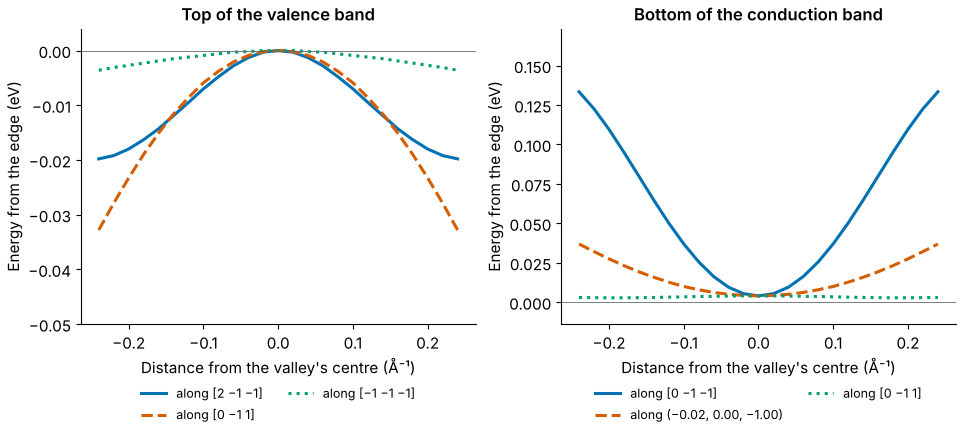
The interpolated bands of K2NaCa6Ta6Tl2CuO24 (S2) near each edge, in r²SCAN, along the three principal axes of that side's conductivity. Thick lines are the band at the edge, and thin ones any of the next three that come into view. The two panels have their own scales.

The band at the holes' edge, in eV from that edge, through k = (0, 0.5, 0.5):

| Distance (Å⁻¹) | Along [2 −1 −1] | Along [0 −1 1] | Along [−1 −1 −1] |
| --- | --- | --- | --- |
| −0.24 | −0.0198 | −0.0328 | −0.0036 |
| −0.22 | −0.0192 | −0.0279 | −0.0031 |
| −0.20 | −0.0180 | −0.0233 | −0.0027 |
| −0.18 | −0.0163 | −0.0190 | −0.0023 |
| −0.16 | −0.0143 | −0.0151 | −0.0019 |
| −0.14 | −0.0119 | −0.0116 | −0.0015 |
| −0.12 | −0.0095 | −0.0086 | −0.0012 |
| −0.10 | −0.0070 | −0.0059 | −0.0009 |
| −0.08 | −0.0048 | −0.0038 | −0.0006 |
| −0.06 | −0.0028 | −0.0021 | −0.0003 |
| −0.04 | −0.0013 | −0.0009 | −0.0002 |
| −0.02 | −0.0003 | −0.0002 | 0.0000 |
| 0.00 | 0.0000 | 0.0000 | 0.0000 |
| 0.02 | −0.0003 | −0.0002 | 0.0000 |
| 0.04 | −0.0013 | −0.0009 | −0.0002 |
| 0.06 | −0.0028 | −0.0021 | −0.0003 |
| 0.08 | −0.0048 | −0.0038 | −0.0006 |
| 0.10 | −0.0070 | −0.0059 | −0.0009 |
| 0.12 | −0.0095 | −0.0086 | −0.0012 |
| 0.14 | −0.0119 | −0.0116 | −0.0015 |
| 0.16 | −0.0143 | −0.0151 | −0.0019 |
| 0.18 | −0.0163 | −0.0190 | −0.0023 |
| 0.20 | −0.0180 | −0.0233 | −0.0027 |
| 0.22 | −0.0192 | −0.0279 | −0.0031 |
| 0.24 | −0.0198 | −0.0328 | −0.0036 |

Its rise is its mean move away from the gap at ±0.04 Å⁻¹, and a parabola has m/mₑ = 3.81 eV Å² × k² over that rise. These masses are the fitted series' at this one point, and the next section's average over all the warm carriers.

| Along | Rise (meV) | Mass (mₑ) |
| --- | --- | --- |
| [2 −1 −1] | 1.30 | 4.7 |
| [0 −1 1] | 0.90 | 6.8 |
| [−1 −1 −1] | 0.20 | flat |

The band at the electrons' edge, in eV from that edge, through k = (0, 0.5, 0):

| Distance (Å⁻¹) | Along [0 −1 −1] | Along (−0.02, 0.00, −1.00) | Along [0 −1 1] |
| --- | --- | --- | --- |
| −0.24 | 0.1334 | 0.0369 | 0.0030 |
| −0.22 | 0.1226 | 0.0321 | 0.0029 |
| −0.20 | 0.1096 | 0.0275 | 0.0028 |
| −0.18 | 0.0951 | 0.0232 | 0.0028 |
| −0.16 | 0.0799 | 0.0193 | 0.0029 |
| −0.14 | 0.0647 | 0.0158 | 0.0030 |
| −0.12 | 0.0502 | 0.0127 | 0.0032 |
| −0.10 | 0.0370 | 0.0100 | 0.0034 |
| −0.08 | 0.0256 | 0.0079 | 0.0036 |
| −0.06 | 0.0163 | 0.0062 | 0.0037 |
| −0.04 | 0.0095 | 0.0050 | 0.0039 |
| −0.02 | 0.0054 | 0.0043 | 0.0040 |
| 0.00 | 0.0040 | 0.0040 | 0.0040 |
| 0.02 | 0.0054 | 0.0043 | 0.0040 |
| 0.04 | 0.0095 | 0.0050 | 0.0039 |
| 0.06 | 0.0163 | 0.0062 | 0.0037 |
| 0.08 | 0.0256 | 0.0079 | 0.0036 |
| 0.10 | 0.0370 | 0.0100 | 0.0034 |
| 0.12 | 0.0502 | 0.0127 | 0.0032 |
| 0.14 | 0.0647 | 0.0158 | 0.0030 |
| 0.16 | 0.0799 | 0.0193 | 0.0029 |
| 0.18 | 0.0951 | 0.0232 | 0.0028 |
| 0.20 | 0.1096 | 0.0275 | 0.0028 |
| 0.22 | 0.1226 | 0.0321 | 0.0029 |
| 0.24 | 0.1334 | 0.0369 | 0.0030 |

Its rises and masses are found in the same way.

| Along | Rise (meV) | Mass (mₑ) |
| --- | --- | --- |
| [0 −1 −1] | 5.50 | 1.1 |
| (−0.02, 0.00, −1.00) | 1.00 | 6.1 |
| [0 −1 1] | −0.10 | flat |

### Effective masses

The mass that counts for conduction averages over every valley and band that the carriers occupy. With one time τ between collisions, σ = ne²τ/m, so the calculated σ/τ and n give the tensor 1/m without any knowledge of τ.

For holes at 300 K, BoltzTraP2 returned these densities and conductivities, with σ/τ in 10¹⁶ S/(m s):

| Fermi level into the band (eV) | Holes per cm³ | xx | xy | xz | yy | yz | zz |
| --- | --- | --- | --- | --- | --- | --- | --- |
| −0.310 | 1.18×10¹⁶ | 0.0008 | 0.0000 | −0.0006 | 0.0009 | 0.0000 | 0.0007 |
| −0.290 | 2.55×10¹⁶ | 0.0017 | 0.0000 | −0.0012 | 0.0020 | 0.0000 | 0.0014 |
| −0.270 | 5.54×10¹⁶ | 0.0036 | 0.0000 | −0.0026 | 0.0042 | 0.0000 | 0.0031 |
| −0.250 | 1.20×10¹⁷ | 0.0078 | 0.0000 | −0.0056 | 0.0092 | 0.0000 | 0.0068 |
| −0.230 | 2.60×10¹⁷ | 0.0170 | 0.0000 | −0.0122 | 0.0199 | 0.0000 | 0.0147 |
| −0.210 | 5.64×10¹⁷ | 0.0368 | 0.0000 | −0.0264 | 0.0431 | 0.0000 | 0.0318 |
| −0.190 | 1.22×10¹⁸ | 0.0797 | 0.0000 | −0.0573 | 0.0934 | 0.0000 | 0.0690 |
| −0.170 | 2.65×10¹⁸ | 0.1725 | 0.0000 | −0.1240 | 0.2024 | 0.0000 | 0.1494 |
| −0.150 | 5.73×10¹⁸ | 0.3733 | 0.0000 | −0.2683 | 0.4382 | 0.0000 | 0.3232 |
| −0.130 | 1.24×10¹⁹ | 0.8063 | 0.0000 | −0.5794 | 0.9469 | 0.0000 | 0.6980 |
| −0.110 | 2.68×10¹⁹ | 1.7338 | 0.0000 | −1.2453 | 2.0392 | 0.0000 | 1.5005 |
| −0.090 | 5.74×10¹⁹ | 3.6941 | 0.0000 | −2.6509 | 4.3585 | 0.0000 | 3.1954 |

Between those rows, the 1.0×10¹⁷ holes per cm³ of a net doping of 10¹⁷ have this σ/τ, in the same unit:

```
    0.006522     0.000000    -0.004688
    0.000000     0.007650     0.000000
   -0.004688     0.000000     0.005647
```

Dividing by ne²/mₑ = 0.2818, also in that unit, gives 1/m in 1/mₑ:

```
    0.02314     0.00000    -0.01664
    0.00000     0.02715     0.00000
   -0.01664     0.00000     0.02004
```

Its principal masses are 26 along [−2 1 1], over 30 along [0 −1 1] and over 30 along [1 1 1]. The conductivity mass of grains side by side is their harmonic mean, 42.7 mₑ, which says only that the band is flat and its carriers are localised. The Fermi level lies 0.255 eV from the edge, inside the gap, where one parabolic band of free electrons would hold 1.32×10¹⁵ per cm³. The density-of-states mass is therefore (1.00×10¹⁷/1.32×10¹⁵)^(2/3) = 17.9 mₑ.

With four different tenths of the k-points left out of the fit, though never the two at the edges, the conductivity mass is 43.06, 43.85, 42.34 and 42.70. Its largest change, 1.2 mₑ, is taken as the error from the sampling.

For electrons at 300 K, BoltzTraP2 returned these densities and conductivities, with σ/τ in 10¹⁶ S/(m s):

| Fermi level into the band (eV) | Electrons per cm³ | xx | xy | xz | yy | yz | zz |
| --- | --- | --- | --- | --- | --- | --- | --- |
| −0.270 | 1.06×10¹⁶ | 0.0200 | 0.0000 | −0.0004 | 0.0011 | 0.0000 | 0.0030 |
| −0.250 | 2.31×10¹⁶ | 0.0434 | 0.0000 | −0.0008 | 0.0023 | 0.0000 | 0.0064 |
| −0.230 | 5.00×10¹⁶ | 0.0941 | 0.0000 | −0.0017 | 0.0050 | 0.0000 | 0.0139 |
| −0.210 | 1.08×10¹⁷ | 0.2039 | 0.0000 | −0.0036 | 0.0108 | 0.0000 | 0.0302 |
| −0.190 | 2.35×10¹⁷ | 0.4418 | 0.0000 | −0.0078 | 0.0234 | 0.0000 | 0.0654 |
| −0.170 | 5.09×10¹⁷ | 0.9574 | 0.0000 | −0.0169 | 0.0507 | 0.0000 | 0.1418 |
| −0.150 | 1.10×10¹⁸ | 2.0735 | 0.0000 | −0.0366 | 0.1098 | 0.0000 | 0.3071 |
| −0.130 | 2.39×10¹⁸ | 4.4866 | 0.0000 | −0.0792 | 0.2376 | 0.0000 | 0.6641 |
| −0.110 | 5.16×10¹⁸ | 9.6879 | 0.0000 | −0.1706 | 0.5136 | 0.0000 | 1.4327 |
| −0.090 | 1.11×10¹⁹ | 20.8267 | 0.0000 | −0.3651 | 1.1064 | 0.0000 | 3.0740 |
| −0.070 | 2.37×10¹⁹ | 44.3567 | 0.0000 | −0.7705 | 2.3668 | 0.0000 | 6.5196 |
| −0.050 | 4.99×10¹⁹ | 92.6868 | 0.0000 | −1.5793 | 4.9921 | 0.0000 | 13.5029 |

Between those rows, the 1.0×10¹⁷ electrons per cm³ of a net doping of 10¹⁷ have this σ/τ, in the same unit:

```
    0.187997     0.000000    -0.003322
    0.000000     0.009949     0.000000
   -0.003322     0.000000     0.027849
```

Dividing by ne²/mₑ = 0.2818, also in that unit, gives 1/m in 1/mₑ:

```
    0.66714     0.00000    -0.01179
    0.00000     0.03531     0.00000
   -0.01179     0.00000     0.09883
```

Its principal masses are 1.5 along [0 1 1], 10 along (0.02, 0.00, 1.00) and 28 along [0 −1 1]. The conductivity mass of grains side by side is their harmonic mean, 3.74 mₑ. The Fermi level lies 0.212 eV from the edge, inside the gap, where one parabolic band of free electrons would hold 6.86×10¹⁵ per cm³. The density-of-states mass is therefore (1.00×10¹⁷/6.86×10¹⁵)^(2/3) = 5.97 mₑ.

With four different tenths of the k-points left out of the fit, though never the two at the edges, the conductivity mass is 3.723, 3.733, 3.741 and 3.742. Its largest change, 0.021 mₑ, is taken as the error from the sampling. BoltzTraP2's four fits and sums, for both carriers, took 21 s on 4 CPUs (AMD EPYC).

Hotter carriers reach further from the edge, where a band is no longer a parabola and other valleys begin:

| Carriers | T (K) | Lightest | Middle | Heaviest | Conductivity mass | Density-of-states mass |
| --- | --- | --- | --- | --- | --- | --- |
| holes | 300 | 26.1 | over 30 | over 30 | over 30 | 17.9 |
| holes | 600 | over 30 | over 30 | over 30 | over 30 | 12.2 |
| holes | 900 | over 30 | over 30 | over 30 | over 30 | 9.57 |
| electrons | 300 | 1.50 | 10.1 | 28.3 | 3.74 | 5.97 |
| electrons | 600 | 2.20 | 19.6 | 28.4 | 5.55 | 5.01 |
| electrons | 900 | 3.03 | 29.9 | over 30 | 7.62 | 4.28 |

### The undoped crystal

A band holds carriers as N = 2(m kT/2πħ²)^(3/2) levels at its edge would, with m the density-of-states mass above. Heat then excites nᵢ = √(N_c N_v) exp(−E_g/2kT) of each kind. The gap is 3.455 + 1.481 = 4.936 eV, with the correction from the dielectric-dependent hybrid of r²SCAN, and is kept at its value for atoms at rest. Hybrids differ in how much exact exchange they mix in, and so in the gap. In the calculation of this polymorph's optics, HSE06 widens it by 4.222 − 3.388 = 0.834 eV. That would multiply nᵢ at 300 K by exp((1.481 − 0.834) eV/2kT), which is about 2.7×10⁵, and shows how uncertain nᵢ is.

| T (K) | N_c (per cm³) | N_v (per cm³) | E_g/2kT | nᵢ (per cm³) | Fermi level above the valence top (eV) |
| --- | --- | --- | --- | --- | --- |
| 300 | 3.66×10²⁰ | 1.90×10²¹ | 95.46 | 2.90×10⁻²¹ | 2.489 |
| 600 | 7.96×10²⁰ | 3.01×10²¹ | 47.73 | 2.88 | 2.502 |
| 900 | 1.15×10²¹ | 3.86×10²¹ | 31.82 | 3.20×10⁷ | 2.515 |

### Limits

A mass's error bar is its largest change when a tenth of the k-points is left out of the fit. That covers the sampling alone, and not the functional or the model. Spin–orbit coupling is left out of S2, though heavy elements make up much of a band edge in the run that relaxed the cell, so that side's mass is uncertain. No Boltzmann mobility is given for holes. The holes' conductivity mass is over 3 electron masses, so they would go only about an atomic spacing between collisions, and band transport doesn't describe them. No Boltzmann mobility is given for electrons. The electrons' conductivity mass is over 3 electron masses, so they would go only about an atomic spacing between collisions, and band transport doesn't describe them. Whether the crystal can be doped is a question for its defects.
